# Simulated properties of CeV3SbF20, polymorph F2

The nominal charges in CeV3SbF20 are Ce +3, V +4, Sb +5 and F -1. A structure search gave the polymorphs and their orderings their names. “The learned potential” is the interatomic potential of that search. Our DFT code, like VASP, is a plane-wave DFT code. r²SCAN+EpsX is a hybrid whose share of exact exchange is set by the crystal's calculated ε∞. These logs supplement a report on the compound, whose other calculations supply the inputs that aren't derived here.

F2-1, one ordering of polymorph F2, as partly relaxed in r²SCAN+rVV10 with no U, in fractional coordinates:
P-1; a 6.615, b 9.860, c 11.114, α 96.9, β 90.0, γ 98.8
Ce 2i 0.748 0.489 0.741
V 2i 0.275 0.697 0.750
V 2i 0.185 0.326 0.579
V 2i 0.804 0.683 0.099
Sb 2i 0.560 0.061 0.797
F 2i 0.681 0.035 0.941
F 2i 0.263 0.039 0.292
F 2i 0.734 0.606 0.942
F 2i 0.208 0.426 0.449
F 2i 0.190 0.512 0.684
F 2i 0.452 0.335 0.268
F 2i 0.278 0.761 0.214
F 2i 0.569 0.584 0.149
F 2i 0.985 0.565 0.117
F 2i 0.911 0.341 0.594
F 2i 0.467 0.370 0.609
F 2i 0.827 0.830 0.502
F 2i 0.028 0.184 0.943
F 2i 0.386 0.168 0.899
F 2i 0.586 0.918 0.340
F 2i 0.991 0.696 0.766
F 2i 0.643 0.100 0.184
F 2i 0.292 0.676 0.902
F 2i 0.724 0.236 0.387
F 2i 0.151 0.253 0.732
Ce has 9 F at 2.35–2.56 Å; V has 6 F at 1.68–2.07 Å; Sb has 6 F at 1.85–1.95 Å.
By those neighbours, no two Ce share an anion; the V polyhedra share corners with one another and form isolated groups; no two Sb share an anion. All the bonds between cations and anions together form a three-dimensional network.

A calculation below may use another cell or other axes, or relax the structure again.

## Magnetism of CeV3SbF20, polymorph F2

These runs look for the magnetic ground state. They fix a Hubbard U, try several fillings of the open shells, and go on to compare spin orders where there are any to compare.

Starting structure, polymorph F2 (state F2-1), from a relaxation in r²SCAN+rVV10 that didn't meet its tolerances
atoms  volume (Å³ an atom)
50     14.220

Our DFT code, linear response in r²SCAN+U, polymorph F2, in a first state, with U in = Ce 4.0 eV, V 4.0 eV, cell repeated 1×1×1
Crystal: 50 atoms, lattice volume = 711.015 Å³
V (atom 40 and its equivalents): n₀ = 2.8434, χ₀ = -0.3113 eV⁻¹, χ = -0.1185 eV⁻¹, U = 5.225 eV
V (atom 42 and its equivalents): n₀ = 2.8177, χ₀ = -0.3119 eV⁻¹, χ = -0.1188 eV⁻¹, U = 5.208 eV
V (atom 43 and its equivalents): n₀ = 2.8261, χ₀ = -0.3116 eV⁻¹, χ = -0.1188 eV⁻¹, U = 5.205 eV
Ce (atom 48 and its equivalents): n₀ = 1.1182, χ₀ = -0.0250 eV⁻¹, χ = -0.0232 eV⁻¹, U = 3.133 eV

Our DFT code, linear response in r²SCAN+U, polymorph F2, in the lowest state of an earlier search, with U in = Ce 3.13 eV, V 5.21 eV, cell repeated 1×1×1
Crystal: 50 atoms, lattice volume = 711.015 Å³
V (atom 40 and its equivalents): n₀ = 2.8010, χ₀ = -0.2988 eV⁻¹, χ = -0.1168 eV⁻¹, U = 5.215 eV
V (atom 41 and its equivalents): n₀ = 2.8010, χ₀ = -0.2988 eV⁻¹, χ = -0.1168 eV⁻¹, U = 5.215 eV
V (atom 42 and its equivalents): n₀ = 2.7753, χ₀ = -0.2998 eV⁻¹, χ = -0.1170 eV⁻¹, U = 5.210 eV
V (atom 43 and its equivalents): n₀ = 2.7836, χ₀ = -0.2994 eV⁻¹, χ = -0.1170 eV⁻¹, U = 5.203 eV
V (atom 44 and its equivalents): n₀ = 2.7836, χ₀ = -0.2994 eV⁻¹, χ = -0.1171 eV⁻¹, U = 5.203 eV
V (atom 45 and its equivalents): n₀ = 2.7753, χ₀ = -0.2998 eV⁻¹, χ = -0.1170 eV⁻¹, U = 5.210 eV
Ce (atom 48 and its equivalents): n₀ = 1.1265, χ₀ = -0.0306 eV⁻¹, χ = -0.0270 eV⁻¹, U = 4.386 eV
Ce (atom 49 and its equivalents): n₀ = 1.1265, χ₀ = -0.0306 eV⁻¹, χ = -0.0270 eV⁻¹, U = 4.386 eV

Our DFT code, linear response in r²SCAN+U, polymorph F2, in the lowest state of an earlier search, with U in = Ce 4.39 eV, V 5.21 eV, cell repeated 1×1×1
Crystal: 50 atoms, lattice volume = 711.015 Å³
V (atom 40 and its equivalents): n₀ = 2.8009, χ₀ = -0.2988 eV⁻¹, χ = -0.1168 eV⁻¹, U = 5.214 eV
V (atom 41 and its equivalents): n₀ = 2.8009, χ₀ = -0.2988 eV⁻¹, χ = -0.1168 eV⁻¹, U = 5.214 eV
V (atom 42 and its equivalents): n₀ = 2.7749, χ₀ = -0.2986 eV⁻¹, χ = -0.1169 eV⁻¹, U = 5.204 eV
V (atom 43 and its equivalents): n₀ = 2.7833, χ₀ = -0.2985 eV⁻¹, χ = -0.1170 eV⁻¹, U = 5.199 eV
V (atom 44 and its equivalents): n₀ = 2.7833, χ₀ = -0.2985 eV⁻¹, χ = -0.1170 eV⁻¹, U = 5.199 eV
V (atom 45 and its equivalents): n₀ = 2.7749, χ₀ = -0.2986 eV⁻¹, χ = -0.1169 eV⁻¹, U = 5.204 eV
Ce (atom 48 and its equivalents): n₀ = 1.1147, χ₀ = -0.0232 eV⁻¹, χ = -0.0214 eV⁻¹, U = 3.679 eV
Ce (atom 49 and its equivalents): n₀ = 1.1147, χ₀ = -0.0232 eV⁻¹, χ = -0.0214 eV⁻¹, U = 3.679 eV

Our DFT code, linear response in r²SCAN+U, polymorph F2, in the lowest state of the search below, with U in = Ce 3.68 eV, V 5.21 eV, cell repeated 1×1×1
Crystal: 50 atoms, lattice volume = 711.015 Å³
V (atom 40 and its equivalents): n₀ = 2.8009, χ₀ = -0.2988 eV⁻¹, χ = -0.1168 eV⁻¹, U = 5.214 eV
V (atom 41 and its equivalents): n₀ = 2.8009, χ₀ = -0.2988 eV⁻¹, χ = -0.1168 eV⁻¹, U = 5.214 eV
V (atom 42 and its equivalents): n₀ = 2.7750, χ₀ = -0.2991 eV⁻¹, χ = -0.1170 eV⁻¹, U = 5.206 eV
V (atom 43 and its equivalents): n₀ = 2.7835, χ₀ = -0.2989 eV⁻¹, χ = -0.1170 eV⁻¹, U = 5.200 eV
V (atom 44 and its equivalents): n₀ = 2.7835, χ₀ = -0.2989 eV⁻¹, χ = -0.1170 eV⁻¹, U = 5.200 eV
V (atom 45 and its equivalents): n₀ = 2.7750, χ₀ = -0.2991 eV⁻¹, χ = -0.1170 eV⁻¹, U = 5.206 eV
Ce (atom 48 and its equivalents): n₀ = 1.1214, χ₀ = -0.0266 eV⁻¹, χ = -0.0241 eV⁻¹, U = 4.009 eV
Ce (atom 49 and its equivalents): n₀ = 1.1214, χ₀ = -0.0266 eV⁻¹, χ = -0.0241 eV⁻¹, U = 4.008 eV



Occupation-matrix control in r²SCAN+U, polymorph F2, V with 1 electrons: 5 of 5 starts converged, and the lowest 5 end within 1 meV an ion of each other
above lowest (eV an ion)  gap (eV)  moments (μB)
0.0000                    1.53      V |m| 0.76 to 0.78 Ce +0.94,+0.94

Occupation-matrix control in r²SCAN+U, polymorph F2, Ce with 1 electrons: 11 of 11 starts converged (its two orbital bases give 11 distinct high-spin fillings), and the lowest 10 are listed.

start                above lowest (eV an ion)  gap (eV)  moments (μB)
↑ yz2, ↓ none        0.0000                    1.53      V |m| 0.76 to 0.78 Ce +0.94,+0.94
↑ z3, ↓ none         0.0000                    1.53      V |m| 0.76 to 0.78 Ce +0.94,+0.94
↑ xyz, ↓ none        0.0000                    1.53      V |m| 0.76 to 0.78 Ce +0.94,+0.94
↑ x(x2-3y2), ↓ none  0.0000                    1.53      V |m| 0.76 to 0.78 Ce +0.94,+0.94
↑ xz2, ↓ none        0.0011                    1.54      V |m| 0.76 to 0.78 Ce +0.94,+0.94
↑ x(y2-z2), ↓ none   0.0011                    1.54      V |m| 0.76 to 0.78 Ce +0.94,+0.94
↑ z(x2-y2), ↓ none   0.0011                    1.54      V |m| 0.76 to 0.78 Ce +0.94,+0.94
↑ x3, ↓ none         0.0011                    1.54      V |m| 0.76 to 0.78 Ce +0.94,+0.94
↑ y(z2-x2), ↓ none   0.0494                    1.45      V |m| 0.76 to 0.78 Ce +0.94,+0.94
↑ y3, ↓ none         0.1691                    1.21      V |m| 0.76 to 0.78 Ce +0.94,+0.94

U-ramping in r²SCAN+U, polymorph F2
share of U  E (eV)        gap (eV)
0           -76111.79159  0.147
0.1         -76109.26699  0.169
0.2         -76106.77862  0.199
0.4         -76101.9029   0.334
0.6         -76097.14971  0.632
0.8         -76092.49863  1.061
1           -76087.93865  1.541

The routes to the ground state at that U, polymorph F2. Each is named for its start, which the run is free to leave. The fillings tried have the nominal charge's count of electrons, or one within an electron of it. Where none of them beat the state that the search began with, an element's lowest filling is that state's
route                          E (eV)        gap (eV)  moments (μB)
lowest of all                  -76087.94156  1.529     V +0.78,+0.78,+0.76,+0.77,+0.77,+0.76 Ce +0.94,+0.94
each element's lowest filling  -76087.94151  1.53      V +0.78,+0.78,+0.76,+0.77,+0.77,+0.76 Ce +0.94,+0.94
Our code's search              -76087.93943  1.539     V +0.78,+0.78,+0.76,+0.77,+0.77,+0.76 Ce +0.94,+0.94
U-ramping                      -76087.93865  1.541     V +0.78,+0.78,+0.76,+0.77,+0.77,+0.76 Ce +0.94,+0.94

Unlike fillings after relaxation of the cell and atoms in r²SCAN+U+D4, polymorph F2. The spin orders are calculated on filling 2
state      atoms  volume (Å³ an atom)  space group  E (eV)        gap (eV)  moments (μB)
filling 1  50     14.841               P-1          -76090.33307  1.957     V +0.79,+0.79,+0.76,+0.77,+0.77,+0.76 Ce +0.95,+0.95
filling 2  50     14.839               P-1          -76090.33316  1.957     V +0.79,+0.79,+0.76,+0.77,+0.77,+0.76 Ce +0.95,+0.95

The primitive cell to which the supercells and wavevectors below refer, and its spins, polymorph F2
a =   6.7427  -0.0042  -0.0157  (Å; length 6.743)
b =   1.6098   9.8346   0.0004  (Å; length 9.966)
c =  -0.0208   1.4751  11.1885  (Å; length 11.285)
element  fractional position   moment (μB)
V        0.7147 0.6980 0.2492  +0.79
V        0.2861 0.3024 0.7506  +0.79
V        0.8102 0.3284 0.4208  +0.76
V        0.1992 0.6815 0.8985  +0.77
V        0.8014 0.3190 0.1012  +0.77
V        0.1906 0.6720 0.5790  +0.76
Ce       0.2503 0.4921 0.2573  +0.95
Ce       0.7503 0.5084 0.7424  +0.95

The order that is called the lowest from here on, polymorph F2
udududud in 100/010/001

Orders of polymorph F2 that are left out of that ranking and of the fit
supercell    spins     above parallel (meV a primitive cell)  why
100/010/001  udududdu  3.379                                  It lies far off the others' fit, as when an f shell's orbitals turn.

Our DFT code, HSE06, polymorph F2, the lowest order, run in supercell 100/010/002
Crystal: 100 atoms, lattice volume = 1483.926 Å³
Magnetization: 0.0000 μB (412.0000 up, 412.0000 down)
Absolute magnetization: 18.0894 μB (∫|ρ↑−ρ↓|, with the PAW one-centre terms)
E sigma→0 (E₀):  -151931.435389 eV

Our DFT code, HSE06, polymorph F2, a rival (ududududdddddddd in 100/010/002), run in supercell 100/010/002
Crystal: 100 atoms, lattice volume = 1483.926 Å³
Magnetization: -8.0000 μB (408.0000 up, 416.0000 down)
Absolute magnetization: 18.0987 μB (∫|ρ↑−ρ↓|, with the PAW one-centre terms)
E sigma→0 (E₀):  -151931.433151 eV

That rival above the lowest order, polymorph F2. It is the closest among the orders that fit one supercell with the lowest, kept their moments before the hybrid and differ from it in the fitted pairs' alignments. The hybrid's difference is rounded to a hundredth of a meV
functional  meV a primitive cell
r²SCAN+U    0.588
HSE06       1.120

No Monte Carlo for polymorph F2, as the fit doesn't determine the couplings: it misses an order that is left out by over two fifths of the rms energy
range of the orders' energies, a spin, over k_B (K): 5.63

The lowest order after its own relaxation in r²SCAN+U+D4, polymorph F2
state         atoms  volume (Å³ an atom)  space group  E (eV)        gap (eV)  moments (μB)
lowest order  50     14.839               P-1          -76090.33436  1.984     V +0.79,-0.79,+0.76,-0.77,+0.77,-0.76 Ce +0.95,-0.95



Our DFT code, the run with spin–orbit coupling, polymorph F2. Fully relativistic potentials give this energy a zero of its own.
r²SCAN+U gives a shell that isn't half full too little orbital moment, in an f shell by several times, so its orbital and total moments here are unreliable
Magnetization: |M| = 0.0000 μB,  M = (+0.0000, -0.0000, -0.0000) μB
E sigma→0 (E₀):  -76030.283546 eV
--- Hubbard shell moments (per corrected site; Tr N in electrons; μ in μ_B) ---
  shell 0 (V): Tr N=2.7870  μ_S=(+1.0587, -0.0000, +0.0000)  μ_L=(-0.0177, +0.0004, -0.0007)  μ=(+1.0410, +0.0004, -0.0007)
  shell 1 (V): Tr N=2.7869  μ_S=(-1.0587, +0.0000, -0.0000)  μ_L=(+0.0177, -0.0004, +0.0007)  μ=(-1.0409, -0.0004, +0.0007)
  shell 2 (V): Tr N=2.7684  μ_S=(+1.0278, +0.0001, -0.0001)  μ_L=(-0.0213, -0.0059, +0.0040)  μ=(+1.0065, -0.0058, +0.0039)
  shell 3 (V): Tr N=2.7755  μ_S=(-1.0394, -0.0000, +0.0000)  μ_L=(+0.0194, -0.0017, +0.0000)  μ=(-1.0200, -0.0017, +0.0000)
  shell 4 (V): Tr N=2.7754  μ_S=(+1.0394, +0.0000, -0.0000)  μ_L=(-0.0194, +0.0017, -0.0000)  μ=(+1.0199, +0.0017, -0.0000)
  (the other shells' lines are left out)

Our DFT code, high-frequency dielectric tensor by linear response in HSE06, polymorph F2, and the hybrid's share of exact exchange
  2.266   -0.008   -0.007
 -0.008    2.170    0.027
 -0.007    0.027    2.236
3 / trace = 3 / 6.672 = 0.45
Our DFT code warned that the k-mesh looks too coarse for this response.

On the structure relaxed in r2SCAN+EpsX+D4, polymorph F2 (50 atoms, P-1, 14.337 Å³ an atom). The gaps are between the points of a coarse k-mesh, and so are upper limits
method and order                E (eV)        gap (eV)  net moment (μB)  moments (μB)
r2SCAN+EpsX+D4, lowest order    -76066.31727  6.232     0.0              V +0.76,-0.76,+0.73,-0.74,+0.74,-0.73 Ce +0.95,-0.95
r2SCAN+EpsX+D4, parallel spins  -76066.32695  6.219     8.0              V +0.76,+0.76,+0.73,+0.74,+0.74,+0.73 Ce +0.95,+0.95
HSE06+D4, lowest order          -75969.89638  2.2       0.0              V +0.73,-0.73,+0.71,-0.72,+0.72,-0.71 Ce +0.94,-0.94

The lowest order's own cell after that relaxation, and its moments over 0.3 μB, polymorph F2
a =   6.7012   0.0043  -0.0150  (Å; length 6.701)
b =   1.6123   9.7119   0.0133  (Å; length 9.845)
c =  -0.0181   1.4709  11.0184  (Å; length 11.116)
element  fractional position   moment (μB)
V        0.7121 0.6953 0.2492  +0.76
V        0.2887 0.3052 0.7506  -0.76
V        0.8084 0.3265 0.4220  +0.73
V        0.1976 0.6834 0.8980  -0.74
V        0.8031 0.3171 0.1018  +0.74
V        0.1923 0.6740 0.5778  -0.73
Ce       0.2532 0.4888 0.2574  +0.95
Ce       0.7476 0.5117 0.7424  -0.95

### Limits

An order is the lowest only among the collinear ones that were tried, and on the one state of the open shells that they started from. Any temperature is for classical spins with fitted couplings. For an open f shell that isn't half filled, those leave out the shell's large anisotropy, and the temperature is no prediction.

## Charges and bonding of CeV3SbF20 in polymorph F2

Values are for ordering F2-1 (P-1) alone. It stands for 100% of this polymorph's weight at 300 K, which includes any orderings that have no DFT of their own.

Bader's analysis divides space at the surfaces across which the electron density has no gradient, so that each nucleus has a basin. The basins were found in the density of all electrons, rebuilt from the projector-augmented waves, with the weights of Yu and Trinkle in critic2. The smooth valence density was then added up in them, since a grid can't resolve the cusps at the nuclei.

The cell has 50 atoms, and these vectors in Å, which fix the axes x, y and z and all fractional coordinates: a₁ = (6.6148, -0.0259, 0.0015); a₂ = (1.5475, 9.7374, -0.0475); a₃ = (0.0029, 1.4023, 11.0250). The density is that of r²SCAN+rVV10 in VASP at 600 eV, on a 3×2×2 mesh of k-points, and is tabulated on a grid of 96×144×160 points. A Hubbard U − J of 3.7 eV on the d shell of V and 3.5 eV on the f shell of Ce is added, as calculated in VASP for this composition (for V chosen within the range tried to match HSE06's gap; for Ce chosen within the range tried to match HSE06's moment), and the structure is kept as it was relaxed, without a U and with the relaxation's own spins. The spins are in the lowest collinear order that was found for a cell of 50 atoms, with opposed sublattices.

```
       N       E                     dE             d eps       ncg     rms          rms(c)
DAV:   1    -0.463651166493E+03   -0.46365E+03   -0.11925E-02 14280   0.493E-01    0.676E-02
DAV:   2    -0.463651301897E+03   -0.13540E-03   -0.11987E-03 11940   0.192E-01    0.546E-02
DAV:   3    -0.463651321198E+03   -0.19301E-04   -0.12010E-04  7740   0.933E-02    0.447E-02
DAV:   4    -0.463651326760E+03   -0.55616E-05   -0.42432E-05  6990   0.886E-02    0.217E-02
DAV:   5    -0.463651312855E+03    0.13904E-04   -0.24369E-05  6640   0.675E-02
   1 F= -.46365131E+03 E0= -.46365131E+03  d E =-.158551E-17  mag=     0.0000
```

This is critic2's table, with the atoms in order of atomic number. Volumes are in bohr³, each of 0.14818 Å³. The last column has the valence electrons in each basin, and the columns cp, ncp and mult, which label the sites, aren't used. Nor are Pop and Lap, the sums of the whole density and its Laplacian, which the cusps spoil.

```
* Integrated atomic properties
# Integrable properties 1 to 4
# Id   cp   ncp   Name  Z   mult     Volume            Pop             Lap          electrons
  1    1    1      F    9   --   1.10617308E+02  9.60677725E+00 -2.12084022E-01  7.65541455E+00
  2    2    2      F    9   --   1.45074104E+02  9.61452037E+00  7.93790485E-02  7.66601280E+00
  3    3    3      F    9   --   9.68069522E+01  9.64575115E+00  8.97586243E-02  7.68814142E+00
  4    4    4      F    9   --   9.41310641E+01  9.70933544E+00 -1.37228831E-01  7.69402473E+00
  5    5    5      F    9   --   7.81580488E+01  9.67524391E+00  4.16555620E-01  7.72937431E+00
  6    6    6      F    9   --   1.00606755E+02  9.71842454E+00  3.07588152E-01  7.72020111E+00
  7    7    7      F    9   --   9.45384474E+01  9.68297752E+00 -2.71534593E-01  7.72801073E+00
  8    8    7      F    9   --   9.45402731E+01  9.68297248E+00 -2.69417379E-01  7.72800005E+00
  9    9    8      F    9   --   8.66054165E+01  9.69543424E+00  1.12802957E-01  7.68913604E+00
  10   10   9      F    9   --   8.75078158E+01  9.60409152E+00 -2.89975417E-01  7.67663222E+00
  11   11   10     F    9   --   9.54746609E+01  9.68387029E+00  1.84734977E-01  7.67908194E+00
  12   12   11     F    9   --   9.95001919E+01  9.64548497E+00 -5.35682334E-01  7.70067637E+00
  13   13   12     F    9   --   1.33950430E+02  9.41157124E+00 -3.47364672E-02  7.48662894E+00
  14   14   13     F    9   --   1.18558588E+02  9.48089928E+00 -7.06628357E-02  7.52048143E+00
  15   15   14     F    9   --   9.29612119E+01  9.80568373E+00 -1.71095477E-01  7.72126662E+00
  16   16   15     F    9   --   1.31961387E+02  9.64137767E+00 -3.80742771E-02  7.66793650E+00
  17   17   11     F    9   --   9.95020839E+01  9.64550933E+00 -5.35715578E-01  7.70069100E+00
  18   18   10     F    9   --   9.54739313E+01  9.68389535E+00  1.84465157E-01  7.67909930E+00
  19   19   9      F    9   --   8.75098294E+01  9.60407810E+00 -2.90038986E-01  7.67663342E+00
  20   20   8      F    9   --   8.66042208E+01  9.69540145E+00  1.12436070E-01  7.68911614E+00
  21   21   12     F    9   --   1.33951453E+02  9.41155590E+00 -3.47061658E-02  7.48663166E+00
  22   22   13     F    9   --   1.18558934E+02  9.48092982E+00 -7.06577390E-02  7.52050082E+00
  23   23   16     F    9   --   1.10206181E+02  9.68355522E+00 -3.81577941E-01  7.70745844E+00
  24   24   5      F    9   --   7.81587991E+01  9.67523431E+00  4.08197818E-01  7.72936592E+00
  25   25   17     F    9   --   1.01579874E+02  9.63719569E+00 -1.11780824E-01  7.71245145E+00
  26   26   6      F    9   --   1.00606466E+02  9.71843165E+00  3.07762600E-01  7.72020116E+00
  27   27   2      F    9   --   1.45074292E+02  9.61451900E+00  7.94000599E-02  7.66601118E+00
  28   28   1      F    9   --   1.10617810E+02  9.60677630E+00 -2.12077259E-01  7.65541587E+00
  29   29   14     F    9   --   9.29610936E+01  9.80568268E+00 -1.71081142E-01  7.72126770E+00
  30   30   15     F    9   --   1.31960892E+02  9.64138121E+00 -3.80915560E-02  7.66793784E+00
  31   31   16     F    9   --   1.10205959E+02  9.68354482E+00 -3.81202836E-01  7.70745562E+00
  32   32   17     F    9   --   1.01580332E+02  9.63719726E+00 -1.11843606E-01  7.71245338E+00
  33   33   18     F    9   --   1.05726568E+02  9.57228113E+00 -1.17574627E-01  7.58879505E+00
  34   34   19     F    9   --   1.26140038E+02  9.56260650E+00  1.93491129E-01  7.56918194E+00
  35   35   18     F    9   --   1.05725801E+02  9.57222250E+00 -1.17621275E-01  7.58876861E+00
  36   36   19     F    9   --   1.26141319E+02  9.56266396E+00  1.93448637E-01  7.56920347E+00
  37   37   20     F    9   --   8.99226754E+01  9.64035285E+00  2.12599408E-01  7.69739823E+00
  38   38   20     F    9   --   8.99230363E+01  9.64037386E+00  2.13308667E-01  7.69740925E+00
  39   39   4      F    9   --   9.41316245E+01  9.70935196E+00 -1.37978566E-01  7.69403204E+00
  40   40   3      F    9   --   9.68068186E+01  9.64573413E+00  9.00949014E-02  7.68813217E+00
  41   41   21     V    23  --   4.43551166E+01  1.99115643E+01  1.19693865E-01  1.05112830E+01
  42   42   21     V    23  --   4.43557384E+01  1.99116836E+01  1.19689011E-01  1.05113068E+01
  43   43   22     V    23  --   4.49197365E+01  2.09048137E+01 -3.15459816E-02  1.05044078E+01
  44   44   23     V    23  --   4.46786288E+01  2.00690838E+01  4.38055702E-01  1.05053795E+01
  45   45   23     V    23  --   4.46788333E+01  2.00691189E+01  4.38103207E-01  1.05053694E+01
  46   46   22     V    23  --   4.49194047E+01  2.09047622E+01 -3.18088425E-02  1.05044021E+01
  47   47   24     Sb   51  --   5.66204649E+01  4.61121522E+01  1.79199211E-01  1.16387186E+01
  48   48   24     Sb   51  --   5.66202942E+01  4.61121405E+01  1.79197054E-01  1.16387092E+01
  49   49   25     Ce   58  --   1.08478456E+02  5.27161814E+01  6.85660827E-02  9.54190463E+00
  50   50   25     Ce   58  --   1.08481336E+02  5.27161860E+01  7.72665989E-02  9.54189529E+00
------------------------------------------------------------------------------------------------
  Sum                            4.79817070E+03  7.04862577E+02 -5.24459642E-12  4.12000008E+02
```

critic2 took 5.1 s, reading the grids included, with 16 threads (AMD EPYC).

The basins hold 412.000 of the cell's 412 valence electrons, and fill 711.02 of its 711.02 Å³. An atom's charge is the valence count that the calculation gives it, less the electrons N in its basin. Its radius is that of a sphere of the basin's volume.

The moments are sums of VASP's spin density in soft-edged spheres round the atoms, as large as can be without overlapping (radii V 0.76 Å, Ce 1.06 Å). They miss the spin between the spheres, so they can lie below VASP's projected moments.

| Site | Atoms | Fractional position | Valence | N | Charge (e) | Volume (Å³) | Radius (Å) | Moment in a sphere (μB) |
| --- | --- | --- | --- | --- | --- | --- | --- | --- |
| Ce | 2 | 0.252 0.489 0.259 | 12 | 9.542 | +2.458 | 16.08 | 1.57 | +0.95, -0.95 |
| V1 | 2 | 0.725 0.697 0.250 | 13 | 10.511 | +2.489 | 6.57 | 1.16 | +0.76, -0.76 |
| V2 | 2 | 0.815 0.326 0.421 | 13 | 10.504 | +2.496 | 6.66 | 1.17 | +0.75, -0.75 |
| V3 | 2 | 0.196 0.683 0.901 | 13 | 10.505 | +2.495 | 6.62 | 1.16 | -0.75, +0.75 |
| Sb | 2 | 0.440 0.061 0.203 | 15 | 11.639 | +3.361 | 8.39 | 1.26 | 0.00, 0.00 |
| F1 | 2 | 0.319 0.035 0.059 | 7 | 7.655 | -0.655 | 16.39 | 1.58 | 0.00, 0.00 |
| F2 | 2 | 0.737 0.039 0.708 | 7 | 7.666 | -0.666 | 21.50 | 1.72 | 0.00, 0.00 |
| F3 | 2 | 0.266 0.606 0.058 | 7 | 7.688 | -0.688 | 14.35 | 1.51 | -0.02, +0.02 |
| F4 | 2 | 0.792 0.426 0.551 | 7 | 7.694 | -0.694 | 13.95 | 1.49 | +0.01, -0.01 |
| F5 | 2 | 0.810 0.512 0.316 | 7 | 7.729 | -0.729 | 11.58 | 1.40 | 0.00, 0.00 |
| F6 | 2 | 0.548 0.335 0.732 | 7 | 7.720 | -0.720 | 14.91 | 1.53 | -0.02, +0.02 |
| F7 | 2 | 0.722 0.761 0.786 | 7 | 7.728 | -0.728 | 14.01 | 1.50 | 0.00, 0.00 |
| F8 | 2 | 0.431 0.584 0.851 | 7 | 7.689 | -0.689 | 12.83 | 1.45 | +0.02, -0.02 |
| F9 | 2 | 0.015 0.565 0.883 | 7 | 7.677 | -0.677 | 12.97 | 1.46 | -0.01, +0.01 |
| F10 | 2 | 0.089 0.341 0.406 | 7 | 7.679 | -0.679 | 14.15 | 1.50 | +0.01, -0.01 |
| F11 | 2 | 0.533 0.370 0.391 | 7 | 7.701 | -0.701 | 14.74 | 1.52 | +0.01, -0.01 |
| F12 | 2 | 0.173 0.830 0.498 | 7 | 7.487 | -0.487 | 19.85 | 1.68 | +0.05, -0.05 |
| F13 | 2 | 0.972 0.184 0.057 | 7 | 7.521 | -0.521 | 17.57 | 1.61 | -0.05, +0.05 |
| F14 | 2 | 0.614 0.168 0.101 | 7 | 7.721 | -0.721 | 13.78 | 1.49 | +0.01, -0.01 |
| F15 | 2 | 0.414 0.918 0.660 | 7 | 7.668 | -0.668 | 19.55 | 1.67 | 0.00, 0.00 |
| F16 | 2 | 0.009 0.696 0.234 | 7 | 7.707 | -0.707 | 16.33 | 1.57 | +0.01, -0.01 |
| F17 | 2 | 0.357 0.100 0.816 | 7 | 7.713 | -0.713 | 15.05 | 1.53 | -0.01, +0.01 |
| F18 | 2 | 0.708 0.676 0.098 | 7 | 7.589 | -0.589 | 15.67 | 1.55 | -0.04, +0.04 |
| F19 | 2 | 0.276 0.236 0.613 | 7 | 7.569 | -0.569 | 18.69 | 1.65 | +0.04, -0.04 |
| F20 | 2 | 0.849 0.253 0.268 | 7 | 7.697 | -0.697 | 13.33 | 1.47 | +0.01, -0.01 |

For an error bar the charges were found again in r²SCAN+U with lighter settings: 500 eV, a 2×1×1 mesh, a grid of 80×120×144 points and no rVV10.

```
* Integrated atomic properties
# Integrable properties 1 to 4
# Id   cp   ncp   Name  Z   mult     Volume            Pop             Lap          electrons
  1    1    1      F    9   --   1.10252374E+02  9.52805598E+00 -1.35711744E-02  7.65576384E+00
  2    2    2      F    9   --   1.44423379E+02  9.77841442E+00  1.67639569E-01  7.66560710E+00
  3    3    3      F    9   --   9.66769574E+01  9.61766239E+00  2.32393098E-01  7.68905218E+00
  4    4    4      F    9   --   9.41566381E+01  9.61811885E+00  3.44427962E-01  7.69476344E+00
  5    5    5      F    9   --   7.80562211E+01  9.60842544E+00  5.38806170E-02  7.72862988E+00
  6    6    6      F    9   --   1.00578070E+02  9.72481369E+00  1.09710326E+00  7.71891529E+00
  7    7    7      F    9   --   9.39385187E+01  9.68438129E+00  6.22506451E-01  7.72642481E+00
  8    8    7      F    9   --   9.39385187E+01  9.68438129E+00  6.22506451E-01  7.72642481E+00
  9    9    8      F    9   --   8.63896294E+01  9.58047814E+00 -4.47953095E-03  7.68617229E+00
  10   10   9      F    9   --   8.72939192E+01  9.77982347E+00 -9.30907509E-02  7.67391516E+00
  11   11   10     F    9   --   9.46092838E+01  9.72020432E+00 -1.21007538E-01  7.67711155E+00
  12   12   11     F    9   --   9.91384754E+01  9.57754452E+00 -1.69985322E-01  7.69855637E+00
  13   13   12     F    9   --   1.31568136E+02  9.43040128E+00 -1.70038088E-02  7.48315635E+00
  14   14   13     F    9   --   1.16817979E+02  9.71835325E+00  7.39999340E-03  7.51634947E+00
  15   15   14     F    9   --   9.36091221E+01  9.71325268E+00 -5.44239841E-02  7.72274473E+00
  16   16   15     F    9   --   1.31138596E+02  9.95133197E+00 -3.77077836E-01  7.66857298E+00
  17   17   11     F    9   --   9.91384754E+01  9.57754452E+00 -1.69985322E-01  7.69855637E+00
  18   18   10     F    9   --   9.46092838E+01  9.72020432E+00 -1.21007538E-01  7.67711155E+00
  19   19   9      F    9   --   8.72939192E+01  9.77982347E+00 -9.30907509E-02  7.67391516E+00
  20   20   8      F    9   --   8.63896294E+01  9.58047814E+00 -4.47953089E-03  7.68617229E+00
  21   21   12     F    9   --   1.31568136E+02  9.43040128E+00 -1.70038088E-02  7.48315635E+00
  22   22   13     F    9   --   1.16817979E+02  9.71835325E+00  7.39999341E-03  7.51634947E+00
  23   23   16     F    9   --   1.10573592E+02  9.58805306E+00 -4.99760638E-01  7.70617859E+00
  24   24   5      F    9   --   7.80562211E+01  9.60842544E+00  5.38806170E-02  7.72862988E+00
  25   25   17     F    9   --   1.00477472E+02  9.61575664E+00  5.41324988E-02  7.71128165E+00
  26   26   6      F    9   --   1.00578070E+02  9.72481369E+00  1.09710326E+00  7.71891529E+00
  27   27   2      F    9   --   1.44423379E+02  9.77841442E+00  1.67639569E-01  7.66560710E+00
  28   28   1      F    9   --   1.10252374E+02  9.52805598E+00 -1.35711744E-02  7.65576384E+00
  29   29   14     F    9   --   9.36091221E+01  9.71325268E+00 -5.44239841E-02  7.72274473E+00
  30   30   15     F    9   --   1.31138596E+02  9.95133197E+00 -3.77077836E-01  7.66857298E+00
  31   31   16     F    9   --   1.10573592E+02  9.58805306E+00 -4.99760638E-01  7.70617859E+00
  32   32   17     F    9   --   1.00477472E+02  9.61575664E+00  5.41324988E-02  7.71128165E+00
  33   33   18     F    9   --   1.06250594E+02  9.65850414E+00 -6.87338291E-02  7.58761865E+00
  34   34   19     F    9   --   1.25382301E+02  9.54558865E+00  6.62406633E-01  7.56704433E+00
  35   35   18     F    9   --   1.06250594E+02  9.65850414E+00 -6.87338291E-02  7.58761865E+00
  36   36   19     F    9   --   1.25382301E+02  9.54558865E+00  6.62406633E-01  7.56704433E+00
  37   37   20     F    9   --   9.04445562E+01  9.63874892E+00 -5.08476152E-02  7.69900869E+00
  38   38   20     F    9   --   9.04445562E+01  9.63874892E+00 -5.08476152E-02  7.69900869E+00
  39   39   4      F    9   --   9.41566381E+01  9.61811885E+00  3.44427962E-01  7.69476344E+00
  40   40   3      F    9   --   9.66769574E+01  9.61766239E+00  2.32393098E-01  7.68905218E+00
  41   41   21     V    23  --   4.44144116E+01  2.12490279E+01 -2.85590640E-01  1.05182293E+01
  42   42   21     V    23  --   4.44144116E+01  2.12490279E+01 -2.85590640E-01  1.05182293E+01
  43   43   22     V    23  --   4.49699654E+01  2.01620333E+01  5.86231759E-01  1.05106474E+01
  44   44   23     V    23  --   4.48641988E+01  2.04236088E+01  3.30260261E-01  1.05127470E+01
  45   45   23     V    23  --   4.48641988E+01  2.04236088E+01  3.30260261E-01  1.05127470E+01
  46   46   22     V    23  --   4.49699654E+01  2.01620333E+01  5.86231759E-01  1.05106474E+01
  47   47   24     Sb   51  --   5.67343065E+01  4.60684822E+01  1.07439181E-02  1.16384491E+01
  48   48   24     Sb   51  --   5.67343065E+01  4.60684822E+01  1.07439180E-02  1.16384491E+01
  49   49   25     Ce   58  --   1.08853916E+02  5.47395086E+01 -2.14376859E+00  9.54073653E+00
  50   50   25     Ce   58  --   1.08853916E+02  5.47395086E+01 -2.14376859E+00  9.54073653E+00
  51    --   --    ??   --  --   1.03042896E-01  2.04095409E-04 -1.25040187E-02  2.04097048E-04
  52    --   --    ??   --  --   1.03042896E-01  2.04095409E-04 -1.25040187E-02  2.04097048E-04
  53    --   --    ??   --  --   1.22408332E+00  4.28168010E-04 -1.04857821E-01  4.28119446E-04
  54    --   --    ??   --  --   1.22408332E+00  4.28168010E-04 -1.04857821E-01  4.28119446E-04
  55    --   --    ??   --  --   1.71960522E+00  4.98350941E-04  1.49672111E-02  4.98349708E-04
  56    --   --    ??   --  --   1.71960522E+00  4.98350941E-04  1.49672111E-02  4.98349708E-04
  57    --   --    ??   --  --   4.26220589E-01  2.18987019E-04  1.21215837E-02  2.18958525E-04
  58    --   --    ??   --  --   4.26220589E-01  2.18987019E-04  1.21215837E-02  2.18958525E-04
  59    --   --    ??   --  --   1.77948845E+00  4.47247777E-04 -1.75835920E-01  4.47132607E-04
  60    --   --    ??   --  --   1.77948845E+00  4.47247777E-04 -1.75835920E-01  4.47132607E-04
  61    --   --    ??   --  --   3.05913814E-01  1.00015852E-04 -2.19461586E-02  1.00002009E-04
  62    --   --    ??   --  --   3.05913814E-01  1.00015852E-04 -2.19461586E-02  1.00002009E-04
  63    --   --    ??   --  --   6.71841539E-01  1.97329971E-04 -1.26372614E-02  1.97340926E-04
  64    --   --    ??   --  --   6.71841539E-01  1.97329971E-04 -1.26372614E-02  1.97340926E-04
  65    --   --    ??   --  --   7.95139590E-01  1.57005310E-04  1.30168180E-02  1.57041737E-04
  66    --   --    ??   --  --   7.95139590E-01  1.57005310E-04  1.30168180E-02  1.57041737E-04
  67    --   --    ??   --  --   4.47399316E-01  8.04537145E-05  1.78908071E-02  8.04448751E-05
  68    --   --    ??   --  --   4.47399316E-01  8.04537145E-05  1.78908071E-02  8.04448751E-05
------------------------------------------------------------------------------------------------
  Sum                            4.79817070E+03  7.11445811E+02 -2.47815310E-12  4.12000016E+02
```

critic2 took 8.1 s, reading the grids included, with 16 threads (AMD EPYC).

Then they were found with those settings in the hybrid HSE06, with no U.

```
       N       E                     dE             d eps       ncg     rms          rms(c)
DAV:   1    -0.386792187952E+03   -0.38679E+03   -0.55039E+00  3304   0.180E+01    0.370E+00
DAV:   2    -0.386872383322E+03   -0.80195E-01   -0.74047E-01  3656   0.793E+00    0.237E+00
DAV:   3    -0.386880674744E+03   -0.82914E-02   -0.12939E-01  3672   0.330E+00    0.183E+00
DAV:   4    -0.386883658280E+03   -0.29835E-02   -0.36115E-02  3472   0.174E+00    0.135E+00
DAV:   5    -0.386883525231E+03    0.13305E-03   -0.90667E-03  2496   0.980E-01    0.105E+00
DAV:   6    -0.386883102830E+03    0.42240E-03   -0.17481E-03  1408   0.602E-01    0.783E-01
DAV:   7    -0.386882854389E+03    0.24844E-03   -0.10497E-03  1360   0.429E-01    0.586E-01
DAV:   8    -0.386882711612E+03    0.14278E-03   -0.69278E-04  1264   0.429E-01    0.440E-01
DAV:   9    -0.386882649121E+03    0.62491E-04   -0.65442E-04  1184   0.360E-01    0.332E-01
DAV:  10    -0.386882639167E+03    0.99542E-05   -0.61868E-04  1176   0.400E-01    0.250E-01
DAV:  11    -0.386882653407E+03   -0.14240E-04   -0.54255E-04  1120   0.343E-01    0.190E-01
DAV:  12    -0.386882678806E+03   -0.25400E-04   -0.49509E-04  1120   0.387E-01    0.143E-01
DAV:  13    -0.386882713188E+03   -0.34381E-04   -0.47558E-04  1120   0.324E-01    0.110E-01
DAV:  14    -0.386882751009E+03   -0.37822E-04   -0.43589E-04  1120   0.366E-01
   1 F= -.38688275E+03 E0= -.38688275E+03  d E =-.955360E-11  mag=    -0.0000
```

```
* Integrated atomic properties
# Integrable properties 1 to 4
# Id   cp   ncp   Name  Z   mult     Volume            Pop             Lap          electrons
  1    1    1      F    9   --   1.10298328E+02  9.53156156E+00 -2.39713050E-02  7.65913122E+00
  2    2    2      F    9   --   1.44651221E+02  9.78252647E+00  1.69053376E-01  7.66977582E+00
  3    3    3      F    9   --   9.65491549E+01  9.61648652E+00  2.09003335E-01  7.68795236E+00
  4    4    4      F    9   --   9.41016131E+01  9.61671176E+00  3.44699715E-01  7.69342170E+00
  5    5    5      F    9   --   7.79862571E+01  9.60595515E+00  3.13862833E-02  7.72601783E+00
  6    6    6      F    9   --   1.00559522E+02  9.72551600E+00  1.11656480E+00  7.71956349E+00
  7    7    7      F    9   --   9.39946002E+01  9.68825232E+00  4.74444342E-01  7.73044161E+00
  8    8    7      F    9   --   9.39946752E+01  9.68825865E+00  4.74446228E-01  7.73044550E+00
  9    9    8      F    9   --   8.64473359E+01  9.58160668E+00  3.03981250E-04  7.68728873E+00
  10   10   9      F    9   --   8.72464154E+01  9.77667109E+00 -1.05940240E-01  7.67095356E+00
  11   11   10     F    9   --   9.45243856E+01  9.71964163E+00 -1.16331714E-01  7.67654243E+00
  12   12   11     F    9   --   9.91777003E+01  9.57678613E+00 -1.71614531E-01  7.69788658E+00
  13   13   12     F    9   --   1.31525088E+02  9.42451254E+00 -3.26008175E-02  7.47754072E+00
  14   14   13     F    9   --   1.16847363E+02  9.71350786E+00 -5.38801073E-03  7.51174196E+00
  15   15   14     F    9   --   9.34884471E+01  9.71454891E+00 -2.15108567E-02  7.72388699E+00
  16   16   15     F    9   --   1.31326155E+02  9.95481122E+00 -3.58791003E-01  7.67207106E+00
  17   17   11     F    9   --   9.91778550E+01  9.57678533E+00 -1.71620917E-01  7.69788664E+00
  18   18   10     F    9   --   9.45244320E+01  9.71964053E+00 -1.16338342E-01  7.67654301E+00
  19   19   9      F    9   --   8.72464949E+01  9.77667232E+00 -1.05909121E-01  7.67095435E+00
  20   20   8      F    9   --   8.64472988E+01  9.58160747E+00  3.08551396E-04  7.68728845E+00
  21   21   12     F    9   --   1.31525049E+02  9.42451180E+00 -3.25934880E-02  7.47754259E+00
  22   22   13     F    9   --   1.16847258E+02  9.71350702E+00 -5.36826973E-03  7.51173819E+00
  23   23   16     F    9   --   1.10563454E+02  9.58892599E+00 -4.69390869E-01  7.70689391E+00
  24   24   5      F    9   --   7.79863554E+01  9.60595749E+00  3.15441758E-02  7.72601932E+00
  25   25   17     F    9   --   1.00430173E+02  9.61690285E+00  4.79938915E-02  7.71212841E+00
  26   26   6      F    9   --   1.00559523E+02  9.72551790E+00  1.11648681E+00  7.71956373E+00
  27   27   2      F    9   --   1.44651223E+02  9.78252884E+00  1.69053819E-01  7.66977808E+00
  28   28   1      F    9   --   1.10298076E+02  9.53155377E+00 -2.39568721E-02  7.65912496E+00
  29   29   14     F    9   --   9.34885197E+01  9.71454435E+00 -2.14895283E-02  7.72388419E+00
  30   30   15     F    9   --   1.31325980E+02  9.95481297E+00 -3.58790216E-01  7.67206892E+00
  31   31   16     F    9   --   1.10563496E+02  9.58892770E+00 -4.69353006E-01  7.70689392E+00
  32   32   17     F    9   --   1.00429940E+02  9.61690333E+00  4.79750960E-02  7.71212618E+00
  33   33   18     F    9   --   1.06383279E+02  9.65635101E+00 -1.20866962E-01  7.58558365E+00
  34   34   19     F    9   --   1.25498347E+02  9.54333778E+00  6.30097764E-01  7.56469130E+00
  35   35   18     F    9   --   1.06383358E+02  9.65634811E+00 -1.20801623E-01  7.58557951E+00
  36   36   19     F    9   --   1.25498443E+02  9.54334067E+00  6.30090774E-01  7.56469489E+00
  37   37   20     F    9   --   9.02987306E+01  9.63507378E+00 -5.26457983E-02  7.69525821E+00
  38   38   20     F    9   --   9.02985248E+01  9.63506814E+00 -5.26171897E-02  7.69525224E+00
  39   39   4      F    9   --   9.41016416E+01  9.61671046E+00  3.44679062E-01  7.69341887E+00
  40   40   3      F    9   --   9.65492314E+01  9.61648889E+00  2.08994576E-01  7.68795326E+00
  41   41   21     V    23  --   4.46880354E+01  2.12644984E+01 -2.20358483E-01  1.05332876E+01
  42   42   21     V    23  --   4.46881525E+01  2.12645028E+01 -2.20516088E-01  1.05332946E+01
  43   43   22     V    23  --   4.52538629E+01  2.01791470E+01  5.50307193E-01  1.05271904E+01
  44   44   23     V    23  --   4.51426536E+01  2.04395415E+01  3.43476561E-01  1.05282123E+01
  45   45   23     V    23  --   4.51425617E+01  2.04395347E+01  3.43489035E-01  1.05282026E+01
  46   46   22     V    23  --   4.52538437E+01  2.01791556E+01  5.50298431E-01  1.05271953E+01
  47   47   24     Sb   51  --   5.63493835E+01  4.60519787E+01  2.46978605E-02  1.16222244E+01
  48   48   24     Sb   51  --   5.63494866E+01  4.60519902E+01  2.46858249E-02  1.16222337E+01
  49   49   25     Ce   58  --   1.08254153E+02  5.47158742E+01 -1.97115727E+00  9.51808844E+00
  50   50   25     Ce   58  --   1.08253979E+02  5.47159639E+01 -1.97132339E+00  9.51808165E+00
  51    --   --    ??   --  --   1.04209008E-01  1.88672974E-04 -1.23793352E-02  1.89654682E-04
  52    --   --    ??   --  --   1.04211965E-01  1.88676954E-04 -1.23796725E-02  1.89658022E-04
  53    --   --    ??   --  --   1.23746590E+00  4.13839541E-04 -1.02231102E-01  4.15288579E-04
  54    --   --    ??   --  --   1.23738775E+00  4.13804655E-04 -1.02209000E-01  4.15257627E-04
  55    --   --    ??   --  --   1.70305621E+00  4.79963762E-04  1.52063558E-02  4.83014874E-04
  56    --   --    ??   --  --   1.70303784E+00  4.79952481E-04  1.52062728E-02  4.82999397E-04
  57    --   --    ??   --  --   4.27998455E-01  2.09238024E-04  1.15567638E-02  2.10560184E-04
  58    --   --    ??   --  --   4.28008700E-01  2.09234888E-04  1.15577831E-02  2.10557969E-04
  59    --   --    ??   --  --   1.77668772E+00  4.23094366E-04 -1.79790968E-01  4.24954208E-04
  60    --   --    ??   --  --   1.77669118E+00  4.23083412E-04 -1.79790658E-01  4.24955127E-04
  61    --   --    ??   --  --   3.02229939E-01  9.36004294E-05 -2.31850880E-02  9.39984933E-05
  62    --   --    ??   --  --   3.02237672E-01  9.35994883E-05 -2.31857693E-02  9.39996067E-05
  63    --   --    ??   --  --   6.83493749E-01  1.88157582E-04 -1.04737220E-02  1.90417316E-04
  64    --   --    ??   --  --   6.83490682E-01  1.88156087E-04 -1.04746519E-02  1.90414467E-04
  65    --   --    ??   --  --   7.93764386E-01  1.49635265E-04  1.31723965E-02  1.51345814E-04
  66    --   --    ??   --  --   7.93756419E-01  1.49629469E-04  1.31727625E-02  1.51338903E-04
  67    --   --    ??   --  --   4.70944724E-01  7.85621516E-05  1.66963849E-02  7.92612307E-05
  68    --   --    ??   --  --   4.70966711E-01  7.85607117E-05  1.66956766E-02  7.92630275E-05
------------------------------------------------------------------------------------------------
  Sum                            4.79817070E+03  7.11446010E+02  2.09134793E-12  4.12000016E+02
```

The error bar is the root of the sum of the squares of the two changes in each element's mean. It covers the settings and the choice between these two functionals, and not the choice of how to divide space.

| Element | First run (e) | Lighter settings (e) | HSE06 (e) | ± |
| --- | --- | --- | --- | --- |
| Ce | +2.458 | +2.459 | +2.482 | 0.023 |
| V | +2.493 | +2.486 | +2.470 | 0.017 |
| Sb | +3.361 | +3.362 | +3.378 | 0.016 |
| F | -0.665 | -0.664 | -0.663 | 0.001 |

Hirshfeld's rule divides space otherwise. It shares the density at each point among the atoms in proportion to their free, neutral densities, and usually gives smaller charges. Here it was applied to the smooth valence density of the first run.

```
* Integrated atomic properties
# Integrable properties 1 to 4
# Id   cp   ncp   Name  Z   mult     Volume            Pop             Lap          electrons
  1    1    1      F    9   --   8.04364173E+01  9.13425432E+00 -1.74794038E+00  7.17778018E+00
  2    2    2      F    9   --   9.70403377E+01  9.13414593E+00 -1.76068898E+00  7.18068661E+00
  3    3    3      F    9   --   6.39116705E+01  9.15362243E+00 -2.12498965E+00  7.19616688E+00
  4    4    4      F    9   --   6.19073180E+01  9.20460759E+00 -2.17842740E+00  7.18938719E+00
  5    5    5      F    9   --   5.31904159E+01  9.10289808E+00 -2.44303554E+00  7.15800137E+00
  6    6    6      F    9   --   6.57059300E+01  9.21230103E+00 -2.15608944E+00  7.21404314E+00
  7    7    7      F    9   --   6.30300213E+01  9.11778888E+00 -2.31381753E+00  7.15867209E+00
  8    8    7      F    9   --   6.30300213E+01  9.11778988E+00 -2.31380962E+00  7.15866876E+00
  9    9    8      F    9   --   5.96706417E+01  9.19160567E+00 -2.17158407E+00  7.18565815E+00
  10   10   9      F    9   --   6.06210005E+01  9.10957195E+00 -2.10246669E+00  7.18257171E+00
  11   11   10     F    9   --   6.52561721E+01  9.20363136E+00 -2.05027579E+00  7.19908107E+00
  12   12   11     F    9   --   6.56972415E+01  9.14755356E+00 -2.12520525E+00  7.20296198E+00
  13   13   12     F    9   --   9.57029147E+01  9.03929267E+00 -1.48894401E+00  7.11499312E+00
  14   14   13     F    9   --   8.54574290E+01  9.10543896E+00 -1.52098196E+00  7.14567312E+00
  15   15   14     F    9   --   6.37037909E+01  9.23444024E+00 -2.31223584E+00  7.14673219E+00
  16   16   15     F    9   --   9.03316037E+01  9.15138137E+00 -1.83560613E+00  7.17301233E+00
  17   17   11     F    9   --   6.56972415E+01  9.14758044E+00 -2.12519483E+00  7.20297923E+00
  18   18   10     F    9   --   6.52561721E+01  9.20368968E+00 -2.05010472E+00  7.19913109E+00
  19   19   9      F    9   --   6.06210005E+01  9.10954880E+00 -2.10254666E+00  7.18256179E+00
  20   20   8      F    9   --   5.96706417E+01  9.19158265E+00 -2.17155407E+00  7.18564802E+00
  21   21   12     F    9   --   9.57029147E+01  9.03928182E+00 -1.48891250E+00  7.11499790E+00
  22   22   13     F    9   --   8.54574290E+01  9.10546820E+00 -1.52099092E+00  7.14569247E+00
  23   23   16     F    9   --   7.18824123E+01  9.19067948E+00 -2.09050713E+00  7.21467023E+00
  24   24   5      F    9   --   5.31904159E+01  9.10288015E+00 -2.44305906E+00  7.15798549E+00
  25   25   17     F    9   --   6.72002372E+01  9.06815538E+00 -2.31196906E+00  7.14016434E+00
  26   26   6      F    9   --   6.57059300E+01  9.21233589E+00 -2.15597120E+00  7.21407124E+00
  27   27   2      F    9   --   9.70403377E+01  9.13414466E+00 -1.76068882E+00  7.18068546E+00
  28   28   1      F    9   --   8.04364173E+01  9.13425154E+00 -1.74794043E+00  7.17777892E+00
  29   29   14     F    9   --   6.37037909E+01  9.23443912E+00 -2.31223233E+00  7.14673262E+00
  30   30   15     F    9   --   9.03316037E+01  9.15138462E+00 -1.83560789E+00  7.17301435E+00
  31   31   16     F    9   --   7.18824123E+01  9.19066873E+00 -2.09049836E+00  7.21466592E+00
  32   32   17     F    9   --   6.72002372E+01  9.06815208E+00 -2.31197714E+00  7.14016078E+00
  33   33   18     F    9   --   7.52527532E+01  9.16298621E+00 -1.66463470E+00  7.18017900E+00
  34   34   19     F    9   --   8.76751841E+01  9.16855120E+00 -1.58678292E+00  7.17579069E+00
  35   35   18     F    9   --   7.52527532E+01  9.16294082E+00 -1.66459216E+00  7.18016619E+00
  36   36   19     F    9   --   8.76751841E+01  9.16859698E+00 -1.58682088E+00  7.17579985E+00
  37   37   20     F    9   --   6.18045910E+01  9.11595256E+00 -2.18627201E+00  7.17399646E+00
  38   38   20     F    9   --   6.18045910E+01  9.11596523E+00 -2.18629316E+00  7.17399968E+00
  39   39   4      F    9   --   6.19073180E+01  9.20461553E+00 -2.17844466E+00  7.18938580E+00
  40   40   3      F    9   --   6.39116705E+01  9.15358292E+00 -2.12512064E+00  7.19613526E+00
  41   41   21     V    23  --   1.71278931E+02  2.17366531E+01  7.36338288E+00  1.23320713E+01
  42   42   21     V    23  --   1.71278931E+02  2.17367450E+01  7.36328698E+00  1.23320649E+01
  43   43   22     V    23  --   1.74870967E+02  2.27020021E+01  7.29577147E+00  1.22977650E+01
  44   44   23     V    23  --   1.61307504E+02  2.18850437E+01  7.41861193E+00  1.23172854E+01
  45   45   23     V    23  --   1.61307504E+02  2.18850565E+01  7.41857033E+00  1.23172540E+01
  46   46   22     V    23  --   1.74870967E+02  2.27019761E+01  7.29583721E+00  1.22977810E+01
  47   47   24     Sb   51  --   2.04742784E+02  4.85837413E+01  9.20463239E+00  1.41379117E+01
  48   48   24     Sb   51  --   2.04742784E+02  4.85837336E+01  9.20463414E+00  1.41379094E+01
  49   49   25     Ce   58  --   2.51407079E+02  5.45749248E+01  8.89002404E+00  1.14047381E+01
  50   50   25     Ce   58  --   2.51407079E+02  5.45749424E+01  8.89006319E+00  1.14047444E+01
------------------------------------------------------------------------------------------------
  Sum                            4.79817070E+03  7.04862577E+02  7.45643547E-11  4.12000008E+02
```

critic2 took 8.4 s, reading the grids included, with 16 threads (AMD EPYC).

| Element | Valence | Mean N | Hirshfeld charge (e) | Bader charge (e) |
| --- | --- | --- | --- | --- |
| Ce | 12 | 11.405 | +0.595 | +2.458 |
| V | 13 | 12.316 | +0.684 | +2.493 |
| Sb | 15 | 14.138 | +0.862 | +3.361 |
| F | 7 | 7.176 | -0.176 | -0.665 |

The nominal charges are oxidation states that were assumed with the composition, and not calculated, so they need not be this structure's. Against them the mean Bader charges are Ce +2.46 for +3 (82%), V +2.49 for +4 (62%), Sb +3.36 for +5 (67%) and F -0.66 for -1 (66%).

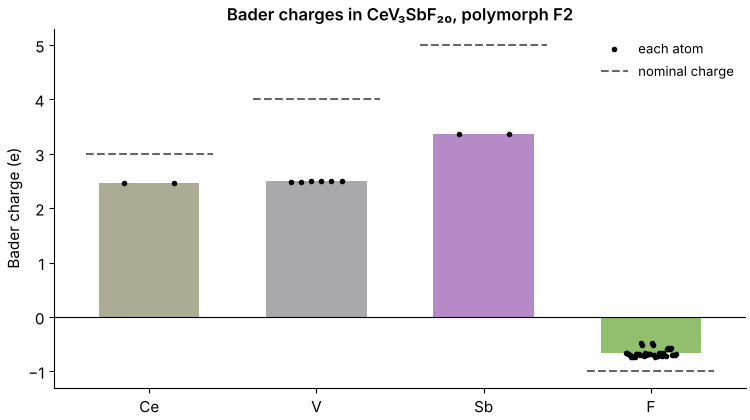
The Bader charge of each atom (dots) and each element's mean (bars), with the assumed nominal charges (dashed).

Neighbours are pairs with no third atom in the sphere that they span, and within 1.2 times either atom's nearest distance, with each distance scaled by the two covalent radii. A contact with under a fifth of the density of the densest one between the same elements is left out, as is one whose line dips twice. Along each pair's straight line the density of all electrons was interpolated, and its least value found. That lies close to the bond critical point of an unbent bond. It is low where closed shells touch, and higher where electrons are shared. Its place divides the distance into two radii.

| Pair | Distance (Å) | In the cell | Least density (e/Å³) | First radius (Å) | Second radius (Å) |
| --- | --- | --- | --- | --- | --- |
| Sb–F1 | 1.851 | 2 | 1.046 | 0.94 | 0.91 |
| Sb–F2 | 1.857 | 2 | 1.029 | 0.95 | 0.91 |
| Sb–F15 | 1.859 | 2 | 1.026 | 0.95 | 0.91 |
| Sb–F7 | 1.921 | 2 | 0.862 | 0.98 | 0.94 |
| Sb–F14 | 1.949 | 2 | 0.795 | 0.99 | 0.96 |
| Sb–F17 | 1.952 | 2 | 0.786 | 1.02 | 0.94 |
| V2–F12 | 1.678 | 2 | 1.351 | 0.86 | 0.82 |
| V3–F13 | 1.697 | 2 | 1.284 | 0.87 | 0.83 |
| V1–F19 | 1.725 | 2 | 1.179 | 0.88 | 0.85 |
| V1–F18 | 1.741 | 2 | 1.127 | 0.89 | 0.85 |
| V3–F9 | 1.819 | 2 | 0.863 | 0.91 | 0.91 |
| V3–F8 | 1.835 | 2 | 0.842 | 0.92 | 0.92 |
| V3–F3 | 1.841 | 2 | 0.804 | 0.92 | 0.92 |
| V2–F4 | 1.842 | 2 | 0.798 | 0.92 | 0.92 |
| V2–F10 | 1.846 | 2 | 0.810 | 0.92 | 0.92 |
| V2–F11 | 1.868 | 2 | 0.750 | 0.93 | 0.93 |
| V1–F5 | 1.878 | 2 | 0.691 | 0.94 | 0.94 |
| V1–F16 | 1.882 | 2 | 0.729 | 0.94 | 0.94 |
| V1–F6 | 1.889 | 2 | 0.704 | 0.94 | 0.94 |
| V2–F20 | 1.919 | 2 | 0.627 | 0.96 | 0.96 |
| V3–F20 | 1.921 | 2 | 0.623 | 0.96 | 0.96 |
| V1–F17 | 2.038 | 2 | 0.424 | 1.00 | 1.04 |
| V2–F5 | 2.054 | 2 | 0.433 | 1.03 | 1.03 |
| V3–F14 | 2.072 | 2 | 0.393 | 1.02 | 1.06 |
| Ce–F6 | 2.347 | 2 | 0.388 | 1.29 | 1.06 |
| Ce–F4 | 2.370 | 2 | 0.351 | 1.30 | 1.07 |
| Ce–F16 | 2.384 | 2 | 0.362 | 1.31 | 1.07 |
| Ce–F3 | 2.394 | 2 | 0.335 | 1.32 | 1.08 |
| Ce–F11 | 2.428 | 2 | 0.314 | 1.34 | 1.09 |
| Ce–F10 | 2.429 | 2 | 0.317 | 1.34 | 1.09 |
| Ce–F8 | 2.474 | 2 | 0.275 | 1.36 | 1.11 |
| Ce–F9 | 2.526 | 2 | 0.245 | 1.39 | 1.14 |
| Ce–F7 | 2.558 | 2 | 0.219 | 1.41 | 1.15 |

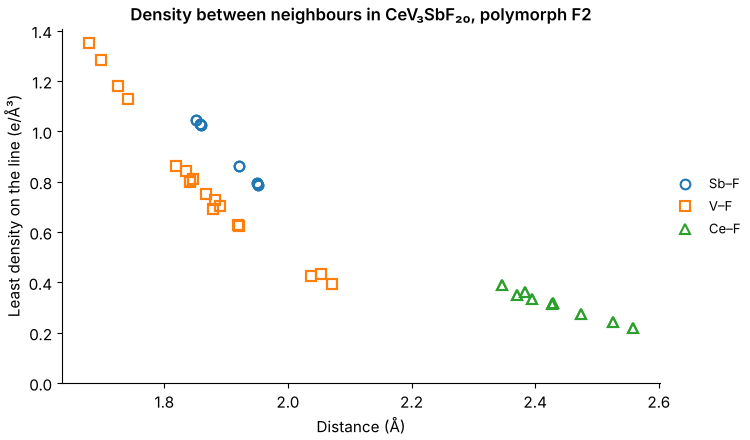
The least electron density on the straight line between each pair of neighbours, against their distance.

This is the density in e/Å³ along the densest contact of each pair of elements, against the share of the way from the first atom to the second.

| Share | Sb–F, 1.85 Å | V–F, 1.68 Å | Ce–F, 2.35 Å |
| --- | --- | --- | --- |
| 0.15 | 42.8 | 22 | 41.2 |
| 0.20 | 27.6 | 12.5 | 12.9 |
| 0.25 | 16.5 | 9.35 | 4.7 |
| 0.30 | 8.29 | 6.12 | 2.61 |
| 0.35 | 4.01 | 3.73 | 1.68 |
| 0.40 | 2.08 | 2.3 | 1.05 |
| 0.45 | 1.3 | 1.59 | 0.659 |
| 0.50 | 1.06 | 1.36 | 0.451 |
| 0.55 | 1.1 | 1.46 | 0.388 |
| 0.60 | 1.38 | 1.85 | 0.458 |
| 0.65 | 1.91 | 2.58 | 0.694 |
| 0.70 | 2.8 | 3.76 | 1.21 |
| 0.75 | 4.25 | 5.57 | 2.23 |
| 0.80 | 6.45 | 8.09 | 4.17 |
| 0.85 | 9.37 | 11.3 | 7.53 |

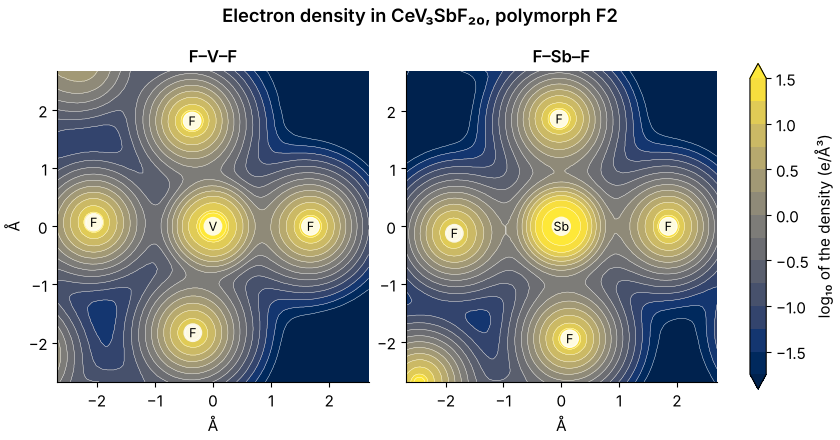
The density of all electrons in planes through F–V–F and F–Sb–F, with contours a quarter of a decade apart. Atoms within 0.35 Å of a plane are labelled.

The electron localisation function, ELF, is near 1 where electrons pair, 0.5 in a uniform gas, and near 0 between closed shells. It was found from the smooth valence orbitals, as the mean of the two spins', on a grid of 40×60×70 points, so it is only qualitative near a nucleus, and means nothing inside the cores. These are its values along the same lines.

| Share | Sb–F | V–F | Ce–F |
| --- | --- | --- | --- |
| 0.25 | 0.03 | 0.77 | 0.85 |
| 0.30 | 0.09 | 0.76 | 0.89 |
| 0.35 | 0.17 | 0.65 | 0.87 |
| 0.40 | 0.24 | 0.46 | 0.77 |
| 0.45 | 0.29 | 0.28 | 0.50 |
| 0.50 | 0.34 | 0.25 | 0.22 |
| 0.55 | 0.46 | 0.40 | 0.12 |
| 0.60 | 0.62 | 0.62 | 0.24 |
| 0.65 | 0.74 | 0.76 | 0.52 |
| 0.70 | 0.77 | 0.79 | 0.75 |
| 0.75 | 0.75 | 0.76 | 0.82 |

| Pair | Mean ELF where the density is least |
| --- | --- |
| Sb–F | 0.33 |
| V–F | 0.16 |
| Ce–F | 0.09 |

Its maxima above 0.6 that lie over 0.45 Å from every nucleus mark bonding pairs, lone pairs, or the closed outer shell of an anion or a cation. One this close to a heavy atom can lie inside its core. In a void with almost no density the function is unreliable. Those over 0.5 Å beyond the nearest atom's covalent radius aren't listed. This is the highest beside each site.

| Nearest site | ELF | Fractional position | Distance (Å) | Next nearest | Its distance (Å) |
| --- | --- | --- | --- | --- | --- |
| Ce | 0.91 | 0.775 0.567 0.786 | 0.82 | F7 | 1.90 |
| F14 | 0.86 | 0.650 0.133 0.071 | 0.53 | Sb | 2.15 |
| F17 | 0.86 | 0.325 0.083 0.857 | 0.52 | Sb | 2.11 |
| F1 | 0.86 | 0.750 0.983 0.929 | 0.53 | Sb | 2.05 |
| F15 | 0.86 | 0.600 0.033 0.371 | 0.55 | Sb | 2.12 |
| F2 | 0.86 | 0.775 0.067 0.743 | 0.57 | Sb | 2.08 |
| F9 | 0.86 | 0.000 0.467 0.071 | 0.58 | V3 | 2.10 |
| F7 | 0.86 | 0.200 0.233 0.200 | 0.55 | Sb | 2.13 |
| F20 | 0.86 | 0.925 0.217 0.271 | 0.57 | V3 | 2.15 |
| F13 | 0.86 | 0.975 0.133 0.043 | 0.53 | V3 | 2.14 |
| F16 | 0.86 | 0.025 0.733 0.200 | 0.52 | V1 | 2.13 |
| F10 | 0.85 | 0.875 0.633 0.557 | 0.58 | V2 | 2.17 |
| F11 | 0.85 | 0.500 0.400 0.429 | 0.57 | V2 | 2.10 |
| F19 | 0.85 | 0.750 0.800 0.414 | 0.54 | V1 | 2.21 |
| F3 | 0.85 | 0.675 0.367 0.929 | 0.54 | V3 | 2.05 |
| F12 | 0.85 | 0.225 0.867 0.486 | 0.54 | V2 | 2.10 |
| F6 | 0.85 | 0.400 0.717 0.257 | 0.57 | V1 | 2.13 |
| F18 | 0.85 | 0.250 0.317 0.943 | 0.53 | V1 | 2.17 |
| F5 | 0.85 | 0.875 0.500 0.286 | 0.55 | V1 | 2.04 |
| F4 | 0.85 | 0.125 0.567 0.443 | 0.57 | V2 | 2.03 |
| F8 | 0.85 | 0.475 0.550 0.886 | 0.54 | V3 | 2.12 |
| V3 | 0.84 | 0.225 0.717 0.871 | 0.50 | F20 | 1.61 |
| V1 | 0.83 | 0.650 0.733 0.243 | 0.57 | F6 | 1.57 |
| V2 | 0.83 | 0.125 0.700 0.600 | 0.51 | F10 | 1.53 |

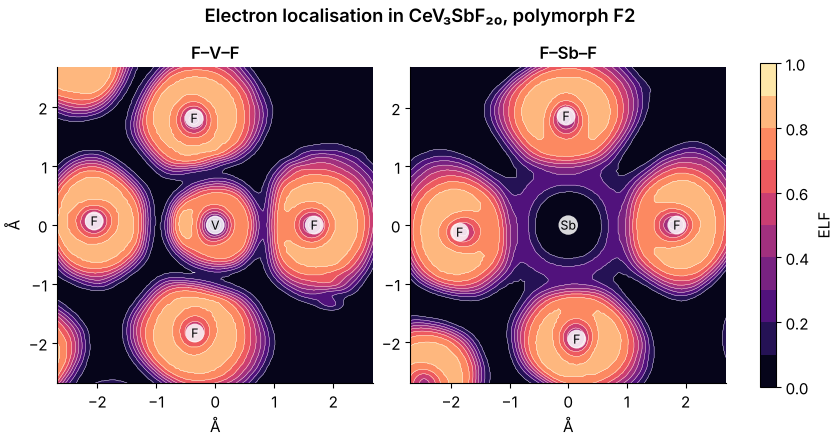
The electron localisation function of the valence electrons in planes through F–V–F and F–Sb–F. Atoms within 0.35 Å of a plane are labelled, and values inside their cores mean nothing. Any specks or ragged edges where the density is low are numerical noise.

VASP averages an electron's electrostatic energy in the smooth density over a small sphere round each nucleus. Between atoms of one element, a lower energy tends to bind the core electrons more tightly. It isn't a core level, which also feels exchange and correlation, and the true shape of the atom's own shells inside its sphere. So calculated core levels can split by more or less. These are VASP's values in eV, with the atoms in order of atomic number.

```
 average (electrostatic) potential at core
       1-120.9528       2-120.9123       3-121.1294       4-121.2852       5-121.9664
       6-120.8454       7-121.6742       8-121.6747       9-121.4714      10-121.3346
      11-121.1159      12-121.0861      13-122.1419      14-121.7383      15-121.9948
      16-121.0299      17-121.0860      18-121.1147      19-121.3350      20-121.4711
      21-122.1420      22-121.7377      23-120.7155      24-121.9668      25-122.0380
      26-120.8444      27-120.9123      28-120.9528      29-121.9945      30-121.0301
      31-120.7156      32-122.0380      33-120.9849      34-121.1013      35-120.9848
      36-121.1014      37-121.8682      38-121.8680      39-121.2851      40-121.1299
      41-108.0931      42-108.0941      43-108.5234      44-108.4741      45-108.4750
      46-108.5226      47 -92.5336      48 -92.5335      49 -90.3559      50 -90.3559
```

| Site | Energy at the core (eV) | Below the element's mean (eV) | Madelung potential of the Bader charges (V) | Of the nominal charges (V) |
| --- | --- | --- | --- | --- |
| Ce | -90.356 | 0.00 | -20.06 | -25.50 |
| V1 | -108.094 | -0.27 | -24.59 | -38.44 |
| V2 | -108.523 | +0.16 | -24.33 | -38.36 |
| V3 | -108.475 | +0.11 | -24.35 | -38.02 |
| Sb | -92.534 | 0.00 | -30.17 | -44.49 |
| F1 | -120.953 | -0.42 | +8.35 | +12.73 |
| F2 | -120.912 | -0.46 | +8.42 | +12.20 |
| F3 | -121.130 | -0.24 | +9.37 | +13.83 |
| F4 | -121.285 | -0.08 | +9.93 | +14.51 |
| F5 | -121.967 | +0.60 | +12.27 | +18.95 |
| F6 | -120.845 | -0.52 | +9.74 | +13.96 |
| F7 | -121.674 | +0.31 | +11.26 | +15.65 |
| F8 | -121.471 | +0.10 | +10.25 | +15.73 |
| F9 | -121.335 | -0.03 | +9.90 | +15.03 |
| F10 | -121.115 | -0.25 | +9.40 | +13.84 |
| F11 | -121.086 | -0.28 | +9.86 | +14.46 |
| F12 | -122.142 | +0.77 | +6.06 | +11.32 |
| F13 | -121.738 | +0.37 | +6.74 | +12.56 |
| F14 | -121.995 | +0.63 | +11.54 | +17.38 |
| F15 | -121.030 | -0.34 | +9.00 | +13.30 |
| F16 | -120.716 | -0.65 | +9.16 | +13.10 |
| F17 | -122.038 | +0.67 | +11.32 | +17.01 |
| F18 | -120.985 | -0.38 | +7.43 | +13.15 |
| F19 | -121.101 | -0.27 | +7.07 | +12.44 |
| F20 | -121.868 | +0.50 | +11.50 | +18.11 |

The Madelung potentials are Ewald sums over point charges at the other nuclei. A higher one binds electrons more tightly, but it leaves out the atom's own charge and the shapes of its neighbours, so it need not follow small shifts. Their energy, E = ½ Σ qV, is -9.22 eV per atom with the Bader charges and -20.95 with the nominal ones.

## Thermal expansion and heat capacity of polymorph F2

The phonons here are calculated in the learned interatomic potential that was used for the structure search.

A harmonic crystal doesn't expand. A real one does because its frequencies change with strain, so that straining it can lower the phonons' free energy at the cost of some elastic energy. Two routes are taken. The first expands to first order about the static structure, which gives every direction. The second finds the least of the free energy over several volumes, which also gives the bulk modulus against temperature, but it keeps the static shape of the cell at each volume. Neither includes the change of frequency that the phonons' own amplitudes bring.

Polymorph F2's values are those of ordering F2-1 (P-1, 50 atoms) alone. It stands for 100% of the weight at 300 K, which is its own and that of any other orderings that weren't calculated and are assigned to it. It is periodic, so disorder among the sites isn't included.

### Polymorph F2

The ordering (P-1, 50 atoms) was taken from DFT and relaxed again in the learned potential, since phonons need a structure at rest in the forces that are used. Its volume went from 14.220 to 14.467 Å³ per atom, a change of 1.7%, and the furthest that an atom moved within the cell was 0.129 Å. The conventional cell is then a = 6.687, b = 9.893 and c = 11.176 Å, with α = 97.4°, β = 90.0° and γ = 99.3°.

The force constants come from moving each of the 50 atoms of the primitive cell by ±0.02 Å along three axes, in a supercell of 3250 atoms whose shortest repeat is 36.3 Å. On a mesh of 10×6×6 wave vectors, which avoids Γ, the frequencies reach 25.99 THz and average 9.53 THz. The lowest is 0.18 THz, so none is imaginary.

The mesh's modes are spread as follows, per atom of the crystal. Each mode is divided among the elements by their shares of its kinetic energy.

| Frequency (THz) | All | F | V | Sb | Ce |
| --- | --- | --- | --- | --- | --- |
| 0.00 to 0.87 | 0.0190 | 0.0099 | 0.0031 | 0.0033 | 0.0027 |
| 0.87 to 1.73 | 0.1277 | 0.0787 | 0.0155 | 0.0235 | 0.0100 |
| 1.73 to 2.60 | 0.1937 | 0.1421 | 0.0192 | 0.0180 | 0.0144 |
| 2.60 to 3.47 | 0.2092 | 0.1599 | 0.0171 | 0.0069 | 0.0253 |
| 3.47 to 4.33 | 0.2073 | 0.1524 | 0.0204 | 0.0038 | 0.0306 |
| 4.33 to 5.20 | 0.1950 | 0.1555 | 0.0187 | 0.0050 | 0.0158 |
| 5.20 to 6.07 | 0.1652 | 0.1399 | 0.0159 | 0.0030 | 0.0065 |
| 6.07 to 6.93 | 0.1720 | 0.1522 | 0.0152 | 0.0025 | 0.0022 |
| 6.93 to 7.80 | 0.1627 | 0.1388 | 0.0137 | 0.0067 | 0.0034 |
| 7.80 to 8.67 | 0.2138 | 0.1808 | 0.0195 | 0.0108 | 0.0028 |
| 8.67 to 9.53 | 0.2262 | 0.1948 | 0.0219 | 0.0066 | 0.0030 |
| 9.53 to 10.40 | 0.1846 | 0.1583 | 0.0212 | 0.0031 | 0.0020 |
| 10.40 to 11.26 | 0.0637 | 0.0515 | 0.0098 | 0.0021 | 0.0003 |
| 11.26 to 12.13 | 0.0600 | 0.0424 | 0.0159 | 0.0015 | 0.0003 |
| 13.86 to 14.73 | 0.0360 | 0.0345 | 0.0014 | 0.0000 | 0.0000 |
| 14.73 to 15.60 | 0.0677 | 0.0609 | 0.0065 | 0.0002 | 0.0001 |
| 15.60 to 16.46 | 0.0928 | 0.0724 | 0.0197 | 0.0005 | 0.0001 |
| 16.46 to 17.33 | 0.0781 | 0.0559 | 0.0210 | 0.0010 | 0.0002 |
| 17.33 to 18.20 | 0.0948 | 0.0763 | 0.0163 | 0.0021 | 0.0002 |
| 18.20 to 19.06 | 0.0420 | 0.0320 | 0.0071 | 0.0029 | 0.0000 |
| 19.06 to 19.93 | 0.0687 | 0.0590 | 0.0090 | 0.0006 | 0.0001 |
| 19.93 to 20.80 | 0.0711 | 0.0638 | 0.0062 | 0.0012 | 0.0000 |
| 20.80 to 21.66 | 0.0889 | 0.0780 | 0.0050 | 0.0058 | 0.0000 |
| 21.66 to 22.53 | 0.0400 | 0.0309 | 0.0007 | 0.0084 | 0.0000 |
| 23.40 to 24.26 | 0.0400 | 0.0237 | 0.0160 | 0.0003 | 0.0000 |
| 24.26 to 25.13 | 0.0400 | 0.0272 | 0.0126 | 0.0002 | 0.0000 |
| 25.13 to 26.00 | 0.0400 | 0.0282 | 0.0117 | 0.0001 | 0.0000 |

#### Heat capacity and entropy

With x = hν/kT, a mode adds k·x²eˣ/(eˣ − 1)² to the heat capacity, k[x/(eˣ − 1) − ln(1 − e⁻ˣ)] to the entropy, and hν/2 + kT ln(1 − e⁻ˣ) to the free energy. These are averaged over the mesh, and given per atom. The mean square frequency is 133.79 THz², which corresponds to a Debye temperature of (h/k)·√(5⟨ν²⟩/3) = 717 K.

| T (K) | Free energy (meV) | Energy (meV) | Entropy (k) | Cv (k) | Cv (J/(g K)) |
| --- | --- | --- | --- | --- | --- |
| 0 | 59.11 | 59.11 | 0.0000 | 0.0000 | 0.0000 |
| 30 | 59.02 | 59.33 | 0.1170 | 0.2477 | 0.0648 |
| 40 | 58.88 | 59.60 | 0.2082 | 0.3948 | 0.1033 |
| 50 | 58.66 | 60.01 | 0.3123 | 0.5436 | 0.1422 |
| 75 | 57.68 | 61.57 | 0.6010 | 0.8985 | 0.2350 |
| 100 | 56.06 | 63.84 | 0.9029 | 1.2062 | 0.3155 |
| 125 | 53.79 | 66.72 | 1.2004 | 1.4611 | 0.3822 |
| 150 | 50.90 | 70.11 | 1.4860 | 1.6720 | 0.4374 |
| 200 | 43.34 | 78.05 | 2.0142 | 1.9969 | 0.5223 |
| 250 | 33.62 | 87.18 | 2.4862 | 2.2293 | 0.5831 |
| 300 | 21.98 | 97.17 | 2.9083 | 2.3973 | 0.6271 |
| 350 | 8.62 | 107.78 | 3.2875 | 2.5202 | 0.6592 |
| 400 | −6.29 | 118.84 | 3.6303 | 2.6113 | 0.6830 |
| 450 | −22.62 | 130.25 | 3.9420 | 2.6801 | 0.7010 |
| 500 | −40.22 | 141.91 | 4.2273 | 2.7328 | 0.7148 |
| 600 | −78.89 | 165.81 | 4.7326 | 2.8066 | 0.7341 |
| 700 | −121.59 | 190.21 | 5.1690 | 2.8542 | 0.7466 |
| 800 | −167.82 | 214.95 | 5.5524 | 2.8865 | 0.7550 |
| 900 | −217.17 | 239.93 | 5.8937 | 2.9092 | 0.7610 |
| 1000 | −269.30 | 265.08 | 6.2012 | 2.9258 | 0.7653 |

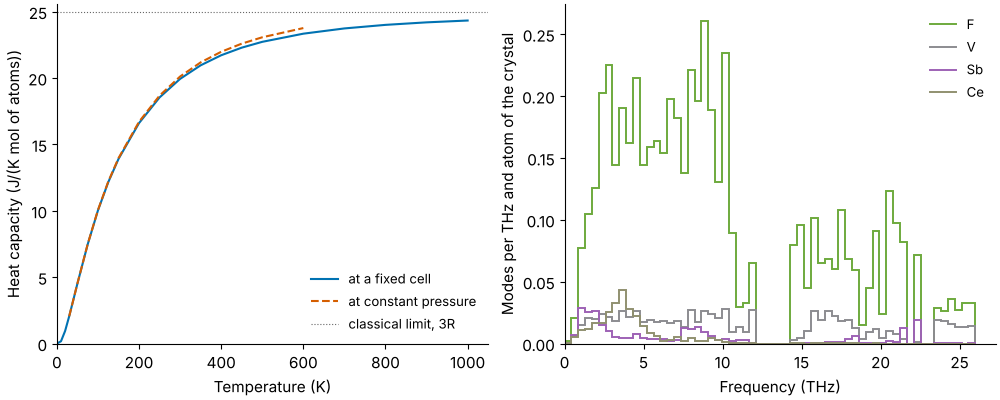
The lattice's heat capacity in F2 (left), and the density of the phonons from which it comes, divided among the elements by their shares of each mode's kinetic energy (right). The curve at constant pressure ends before the strain from warming passes 1.7% in the mean or 3% in one direction.

#### Stiffness

The cell was strained by ±0.6% in each of the six Voigt directions, with shears as engineering strains, and its atoms were relaxed each time. x, y and z are the Cartesian axes in which the conventional cell's unit vectors are a = (−1.000, 0.000, 0.000), b = (0.162, 0.987, 0.000), c = (−0.001, −0.131, −0.991). Stresses are in GPa, and positive in tension.

| Strain | xx | yy | zz | yz | xz | xy | Energy (meV/atom) | Largest shift (Å) |
| --- | --- | --- | --- | --- | --- | --- | --- | --- |
| +xx | 0.267 | 0.060 | 0.096 | −0.029 | −0.006 | −0.050 | 0.072 | 0.046 |
| −xx | −0.262 | −0.064 | −0.102 | 0.030 | 0.003 | 0.051 | 0.071 | 0.046 |
| +yy | 0.061 | 0.321 | 0.077 | −0.018 | 0.001 | −0.070 | 0.090 | 0.029 |
| −yy | −0.061 | −0.328 | −0.081 | 0.016 | −0.002 | 0.075 | 0.091 | 0.029 |
| +zz | 0.093 | 0.075 | 0.350 | −0.005 | −0.013 | 0.009 | 0.098 | 0.025 |
| −zz | −0.105 | −0.083 | −0.369 | 0.008 | 0.017 | −0.016 | 0.099 | 0.026 |
| +yz | −0.030 | −0.018 | −0.008 | 0.061 | 0.007 | −0.008 | 0.019 | 0.021 |
| −yz | 0.029 | 0.017 | 0.005 | −0.062 | −0.006 | 0.006 | 0.019 | 0.021 |
| +xz | −0.005 | 0.002 | −0.016 | 0.006 | 0.074 | −0.003 | 0.023 | 0.018 |
| −xz | 0.005 | −0.002 | 0.014 | −0.006 | −0.073 | 0.002 | 0.022 | 0.018 |
| +xy | −0.052 | −0.073 | 0.012 | −0.007 | −0.002 | 0.091 | 0.027 | 0.022 |
| −xy | 0.049 | 0.073 | −0.011 | 0.007 | 0.003 | −0.092 | 0.028 | 0.022 |

Each column of the stiffness is the difference between two such stresses over 0.012. So C₁₁ = (0.267 − (−0.262))/0.012 = 44.1 GPa. Making the matrix symmetric and giving it the relaxed structure's symmetry changes no entry by more than 0.1 GPa.

| C (GPa) | xx | yy | zz | yz | xz | xy |
| --- | --- | --- | --- | --- | --- | --- |
| xx | 44.1 | 10.3 | 16.5 | −5.0 | −0.8 | −8.4 |
| yy | 10.3 | 54.0 | 13.2 | −2.8 | 0.3 | −12.1 |
| zz | 16.5 | 13.2 | 59.9 | −1.0 | −2.5 | 2.0 |
| yz | −5.0 | −2.8 | −1.0 | 10.3 | 1.1 | −1.2 |
| xz | −0.8 | 0.3 | −2.5 | 1.1 | 12.3 | −0.4 |
| xy | −8.4 | −12.1 | 2.0 | −1.2 | −0.4 | 15.2 |

Its least eigenvalue is 6.7 GPa, so it resists every strain. Its inverse is the compliance S, and one over the sum of S's upper left nine entries is the static bulk modulus under even pressure, 20.0 GPa.

#### Grüneisen parameters

The force constants were calculated again in each of the twelve strained cells. A mode with eigenvector e and angular frequency ω then has γᵢ = −⟨e|∂D/∂εᵢ|e⟩/(2ω²) = −∂ln ω/∂εᵢ, where D is the dynamical matrix, and its volume parameter is the mean of γ along x, y and z. The optical modes at Γ are these. Modes within 0.005 THz share their mean. No separate long-range electric term is added to the phonons, so the splitting of longitudinal from transverse optical modes is missing at Γ and rough near it.

| Mode | THz | Mostly | γ xx | γ yy | γ zz | γ volume |
| --- | --- | --- | --- | --- | --- | --- |
| 4 | 0.96 | F 55% | −1.47 | −0.18 | −4.94 | −2.20 |
| 5 | 1.22 | F 73% | 7.56 | 4.72 | 0.06 | 4.11 |
| 6 | 1.47 | F 62% | 2.93 | 4.17 | 0.55 | 2.55 |
| 7 | 1.48 | F 63% | 1.68 | 0.74 | 0.03 | 0.82 |
| 8 | 1.61 | F 74% | −0.63 | 0.74 | −0.24 | −0.04 |
| 9 | 1.81 | F 70% | 1.00 | 1.71 | 0.01 | 0.91 |
| 10 | 1.98 | F 54% | 1.67 | 2.10 | 3.45 | 2.40 |
| 11 | 2.12 | F 67% | 0.25 | 2.18 | 2.06 | 1.49 |
| 12 | 2.24 | F 73% | 3.29 | 2.78 | −0.04 | 2.01 |
| 13 | 2.29 | F 81% | 0.72 | 0.41 | −0.19 | 0.31 |
| 14 | 2.33 | F 62% | 0.84 | 0.26 | 1.88 | 0.99 |
| 15 | 2.39 | F 88% | −1.14 | 1.06 | 0.20 | 0.04 |
| 16 | 2.41 | F 81% | −1.22 | 1.03 | 0.95 | 0.25 |
| 17 | 2.51 | F 92% | 2.11 | 0.46 | 1.25 | 1.27 |
| 18 | 2.65 | F 89% | −0.23 | −0.38 | 0.40 | −0.07 |
| 19 | 2.66 | F 83% | 0.51 | 0.78 | 0.99 | 0.76 |
| 20 | 2.68 | F 87% | −0.26 | 0.34 | 0.12 | 0.07 |
| 21 | 2.73 | F 74% | 0.49 | 0.20 | 0.88 | 0.52 |
| 22 | 2.82 | F 77% | 0.84 | 0.45 | 1.09 | 0.79 |
| 23 | 2.88 | F 90% | 0.56 | 1.36 | 0.48 | 0.80 |
| 24 | 2.98 | F 76% | 1.53 | 0.18 | 0.71 | 0.81 |
| 25 | 3.14 | F 59% | −0.58 | 2.40 | 1.73 | 1.18 |
| 26 | 3.24 | F 65% | 0.49 | 0.53 | 1.32 | 0.78 |
| 27 | 3.38 | F 75% | −0.29 | 1.41 | 0.67 | 0.59 |
| 28 | 3.39 | F 78% | 0.58 | 0.50 | 0.43 | 0.50 |
| 29 | 3.47 | F 63% | 0.93 | 0.92 | 0.52 | 0.79 |
| 30 | 3.56 | F 92% | 0.68 | 0.77 | −0.24 | 0.40 |
| 31 | 3.64 | F 87% | 0.88 | 1.06 | 0.53 | 0.83 |
| 32 | 3.69 | F 73% | 0.97 | 1.12 | 0.15 | 0.75 |
| 33 | 3.90 | F 87% | 0.37 | 0.27 | 0.59 | 0.41 |
| 34 | 3.95 | F 66% | 0.19 | 1.66 | 1.53 | 1.12 |
| 35 | 3.96 | F 61% | 0.10 | 1.06 | 0.99 | 0.72 |
| 36 | 4.17 | F 75% | 1.14 | 0.82 | 0.34 | 0.77 |
| 37 | 4.20 | F 76% | 0.66 | 0.90 | 0.27 | 0.61 |
| 38 | 4.24 | F 77% | 0.17 | 0.25 | 0.68 | 0.37 |
| 39 | 4.47 | F 83% | 1.13 | 1.02 | 0.75 | 0.97 |
| 40 | 4.51 | F 80% | 1.44 | 0.84 | 0.03 | 0.77 |
| 41 | 4.60 | F 74% | 1.25 | 0.62 | 0.55 | 0.81 |
| 42 | 4.66 | F 84% | 1.24 | 0.34 | 0.58 | 0.72 |
| 43 | 4.73 | F 66% | 0.43 | 0.52 | 0.99 | 0.65 |
| 44 | 4.77 | F 74% | 1.00 | 1.01 | 0.71 | 0.91 |
| 45 | 4.85 | F 79% | −0.04 | 0.21 | 0.73 | 0.30 |
| 46 | 4.91 | F 89% | 0.35 | 0.32 | 0.33 | 0.33 |
| 47 | 5.12 | F 77% | 1.06 | 0.48 | 0.43 | 0.66 |
| 48 | 5.15 | F 71% | 0.97 | 0.73 | 1.72 | 1.14 |
| 49 | 5.32 | F 87% | 0.85 | 1.35 | 0.82 | 1.01 |
| 50 | 5.37 | F 84% | 1.18 | 1.59 | 0.78 | 1.18 |
| 51 | 5.55 | F 86% | 0.30 | 0.83 | 0.41 | 0.52 |
| 52 | 5.61 | F 74% | 0.37 | 1.33 | 0.35 | 0.68 |
| 53 | 5.71 | F 79% | 0.01 | 0.57 | 0.27 | 0.29 |
| 54 | 5.77 | F 94% | −0.81 | 0.17 | 0.48 | −0.05 |
| 55 | 5.94 | F 91% | 0.02 | 0.41 | −0.07 | 0.12 |
| 56 | 6.14 | F 84% | 0.50 | 0.47 | −0.20 | 0.26 |
| 57 | 6.18 | F 92% | 0.43 | 0.40 | 0.19 | 0.34 |
| 58 | 6.31 | F 77% | 0.02 | 0.53 | 0.06 | 0.20 |
| 59 | 6.39 | F 91% | 0.04 | 0.42 | 0.32 | 0.26 |
| 60 | 6.42 | F 85% | −0.27 | 0.18 | 0.15 | 0.02 |
| 61 | 6.53 | F 90% | −0.48 | −0.28 | 0.16 | −0.20 |
| 62 | 6.56 | F 94% | −0.48 | −0.14 | 0.30 | −0.11 |
| 63 | 6.67 | F 86% | 0.68 | 0.47 | 0.17 | 0.44 |
| 64 | 6.75 | F 94% | 0.35 | 0.95 | 0.32 | 0.54 |
| 65 | 6.83 | F 89% | 0.16 | 0.58 | 0.15 | 0.30 |
| 66 | 6.92 | F 94% | 0.08 | 0.79 | 0.46 | 0.44 |
| 67 | 7.20 | F 83% | 0.67 | 0.99 | 0.29 | 0.65 |
| 68 | 7.22 | F 88% | 0.27 | 0.40 | 0.47 | 0.38 |
| 69 | 7.26 | F 85% | −0.32 | 0.04 | 0.25 | −0.01 |
| 70 | 7.33 | F 92% | 0.15 | −0.20 | 0.12 | 0.02 |
| 71 | 7.56 | F 74% | 0.29 | 0.30 | 0.11 | 0.23 |
| 72 | 7.67 | F 75% | 0.89 | 0.30 | 0.10 | 0.43 |
| 73 | 7.83 | F 80% | 0.61 | 0.44 | 0.14 | 0.40 |
| 74 | 7.87 | F 79% | 0.42 | −0.05 | 0.54 | 0.31 |
| 75 | 7.97 | F 87% | 0.34 | 0.18 | 0.33 | 0.28 |
| 76 | 8.01 | F 85% | 0.73 | 0.66 | 0.27 | 0.55 |
| 77 | 8.12 | F 82% | 0.28 | −0.04 | 0.50 | 0.25 |
| 78 | 8.16 | F 85% | 0.64 | 1.09 | 0.16 | 0.63 |
| 79 | 8.23 | F 87% | 0.43 | 0.63 | 0.08 | 0.38 |
| 80 | 8.29 | F 87% | 0.59 | 0.18 | −0.10 | 0.22 |
| 81 | 8.48 | F 88% | 0.48 | 0.39 | 0.13 | 0.33 |
| 82 | 8.55 | F 82% | −0.19 | 0.17 | 0.12 | 0.03 |
| 83 | 8.59 | F 87% | 0.19 | 0.25 | 0.27 | 0.24 |
| 84 | 8.62 | F 91% | 0.74 | 0.45 | 0.62 | 0.60 |
| 85 | 8.76 | F 89% | 0.45 | 0.46 | 0.47 | 0.46 |
| 86 | 8.81 | F 78% | 0.33 | 0.36 | 0.51 | 0.40 |
| 87 | 8.85 | F 84% | 0.64 | 0.12 | 0.77 | 0.51 |
| 88 | 8.90 | F 97% | 0.65 | 0.26 | 0.50 | 0.47 |
| 89 | 9.00 | F 84% | 0.38 | 0.23 | 0.50 | 0.37 |
| 90 | 9.03 | F 87% | 0.87 | 0.38 | 0.58 | 0.61 |
| 91 | 9.10 | F 85% | 0.27 | 0.40 | 0.24 | 0.30 |
| 92 | 9.11 | F 89% | 0.44 | 0.28 | 0.56 | 0.42 |
| 93 | 9.29 | F 87% | 0.18 | 0.57 | 0.26 | 0.34 |
| 94 | 9.32 | F 86% | 0.34 | 0.74 | 0.11 | 0.40 |
| 95 | 9.44 | F 84% | 0.51 | 0.31 | 0.51 | 0.44 |
| 96 | 9.63 | F 87% | 0.72 | 0.80 | 0.33 | 0.62 |
| 97 | 9.71 | F 76% | 0.29 | 0.33 | 0.58 | 0.40 |
| 98 | 9.77 | F 86% | 0.55 | 0.50 | 0.24 | 0.43 |
| 99 | 10.04 | F 86% | 0.17 | 0.46 | 0.44 | 0.35 |
| 100 | 10.04 | F 91% | 0.17 | 0.46 | 0.44 | 0.35 |
| 101 | 10.07 | F 86% | −0.43 | 0.29 | 0.27 | 0.04 |
| 102 | 10.11 | F 91% | −0.51 | 0.09 | 0.44 | 0.01 |
| 103 | 10.27 | F 87% | 0.12 | 0.27 | 0.06 | 0.15 |
| 104 | 10.29 | F 85% | 0.34 | 0.32 | 0.29 | 0.32 |
| 105 | 10.63 | F 89% | 0.21 | 0.59 | 0.24 | 0.35 |
| 106 | 10.70 | F 86% | 0.10 | 0.38 | 0.21 | 0.23 |
| 107 | 11.07 | F 65% | 0.16 | 1.54 | 0.34 | 0.68 |
| 108 | 11.40 | F 72% | 0.23 | 1.34 | 0.44 | 0.67 |
| 109 | 11.75 | F 74% | −0.28 | 0.18 | 1.26 | 0.39 |
| 110 | 11.98 | F 65% | −0.42 | 0.04 | 1.23 | 0.28 |
| 111 | 14.69 | F 96% | 0.78 | 0.22 | 0.48 | 0.50 |
| 112 | 14.75 | F 96% | 0.77 | 0.24 | 0.42 | 0.48 |
| 113 | 15.06 | F 95% | 0.39 | 0.23 | 0.41 | 0.34 |
| 114 | 15.08 | F 91% | 0.29 | 0.21 | 0.52 | 0.34 |
| 115 | 15.45 | F 68% | 1.12 | 0.55 | 0.70 | 0.79 |
| 116 | 15.51 | F 60% | 1.46 | 0.62 | 0.78 | 0.95 |
| 117 | 15.64 | F 88% | 0.85 | 0.81 | 0.37 | 0.68 |
| 118 | 15.66 | F 96% | 0.49 | 0.91 | 0.27 | 0.56 |
| 119 | 16.12 | F 77% | 0.55 | 0.54 | 0.14 | 0.41 |
| 120 | 16.52 | F 87% | 0.33 | 0.70 | 0.34 | 0.46 |
| 121 | 16.64 | F 70% | 0.82 | 0.09 | 0.67 | 0.53 |
| 122 | 16.65 | F 58% | 0.82 | 0.09 | 0.67 | 0.53 |
| 123 | 16.92 | F 54% | 1.13 | −0.05 | 0.44 | 0.51 |
| 124 | 17.03 | F 70% | 0.83 | 0.18 | 0.53 | 0.51 |
| 125 | 17.29 | F 81% | 0.20 | 0.91 | 0.28 | 0.46 |
| 126 | 17.47 | F 88% | 0.31 | 0.83 | 0.16 | 0.43 |
| 127 | 17.58 | F 92% | 0.25 | 0.66 | 0.32 | 0.41 |
| 128 | 17.59 | F 83% | 0.07 | 0.46 | 0.25 | 0.26 |
| 129 | 18.30 | F 68% | 0.27 | 0.72 | 0.29 | 0.43 |
| 130 | 18.31 | F 80% | 0.27 | 0.72 | 0.29 | 0.43 |
| 131 | 18.59 | F 81% | 0.40 | 0.87 | 0.23 | 0.50 |
| 132 | 19.01 | F 89% | −0.29 | 0.12 | 0.17 | 0.00 |
| 133 | 19.57 | F 91% | −0.19 | 0.05 | 0.44 | 0.10 |
| 134 | 19.68 | F 88% | 0.22 | 0.20 | 0.29 | 0.24 |
| 135 | 20.24 | F 74% | 0.19 | 0.11 | 0.56 | 0.29 |
| 136 | 20.35 | F 94% | 0.16 | 0.22 | 0.16 | 0.18 |
| 137 | 20.51 | F 94% | 0.06 | 0.23 | 0.18 | 0.15 |
| 138 | 20.58 | F 86% | 0.24 | 0.10 | 0.49 | 0.28 |
| 139 | 20.87 | F 98% | 0.02 | 0.11 | −0.03 | 0.03 |
| 140 | 20.91 | F 97% | 0.01 | 0.11 | −0.01 | 0.04 |
| 141 | 21.39 | F 86% | 0.08 | 0.13 | 0.28 | 0.17 |
| 142 | 21.43 | F 86% | 0.11 | 0.16 | 0.30 | 0.19 |
| 143 | 22.29 | F 78% | 0.02 | 0.14 | 0.07 | 0.08 |
| 144 | 22.35 | F 77% | 0.03 | 0.08 | 0.05 | 0.05 |
| 145 | 23.55 | F 61% | 0.11 | −0.10 | −0.07 | −0.02 |
| 146 | 24.10 | F 58% | 0.05 | −0.04 | −0.11 | −0.03 |
| 147 | 24.46 | F 68% | 0.29 | −0.06 | 0.09 | 0.11 |
| 148 | 24.66 | F 70% | 0.32 | 0.00 | 0.17 | 0.16 |
| 149 | 25.52 | F 71% | 0.16 | −0.02 | 0.35 | 0.16 |
| 150 | 25.83 | F 70% | 0.18 | 0.07 | 0.36 | 0.20 |

Over the whole mesh, with the branches numbered by frequency at each wave vector:

| Branch | Range (THz) | Mean γ | Its standard deviation | Heat capacity at 300 K (k) | Mostly |
| --- | --- | --- | --- | --- | --- |
| 1 | 0.18 to 1.10 | −0.21 | 0.94 | 0.999 | F 54% |
| 2 | 0.27 to 1.28 | 0.38 | 1.05 | 0.998 | F 55% |
| 3 | 0.36 to 1.41 | 0.37 | 1.02 | 0.997 | F 58% |
| 4 | 0.88 to 1.51 | 0.37 | 0.96 | 0.997 | F 61% |
| 5 | 1.12 to 1.60 | 0.82 | 0.96 | 0.996 | F 62% |
| 6 | 1.26 to 1.75 | 0.93 | 0.93 | 0.995 | F 65% |
| 7 | 1.43 to 1.80 | 0.76 | 0.61 | 0.994 | F 66% |
| 8 | 1.55 to 1.91 | 0.97 | 0.60 | 0.994 | F 64% |
| 9 | 1.75 to 1.99 | 0.72 | 0.54 | 0.993 | F 65% |
| 10 | 1.87 to 2.14 | 1.04 | 0.66 | 0.992 | F 67% |
| 11 | 1.99 to 2.19 | 1.11 | 0.60 | 0.991 | F 68% |
| 12 | 2.07 to 2.30 | 0.88 | 0.48 | 0.990 | F 72% |
| 13 | 2.14 to 2.39 | 0.62 | 0.37 | 0.989 | F 74% |
| 14 | 2.30 to 2.52 | 0.66 | 0.35 | 0.988 | F 77% |
| 15 | 2.32 to 2.56 | 0.48 | 0.37 | 0.987 | F 81% |
| 16 | 2.39 to 2.60 | 0.46 | 0.32 | 0.987 | F 81% |
| 17 | 2.49 to 2.63 | 0.59 | 0.39 | 0.986 | F 82% |
| 18 | 2.57 to 2.69 | 0.53 | 0.31 | 0.985 | F 80% |
| 19 | 2.62 to 2.74 | 0.59 | 0.32 | 0.985 | F 82% |
| 20 | 2.67 to 2.81 | 0.55 | 0.26 | 0.984 | F 82% |
| 21 | 2.74 to 2.91 | 0.64 | 0.26 | 0.983 | F 80% |
| 22 | 2.79 to 3.01 | 0.69 | 0.21 | 0.982 | F 77% |
| 23 | 2.87 to 3.10 | 0.78 | 0.16 | 0.981 | F 75% |
| 24 | 2.94 to 3.21 | 0.85 | 0.24 | 0.980 | F 74% |
| 25 | 3.06 to 3.32 | 0.84 | 0.19 | 0.979 | F 72% |
| 26 | 3.17 to 3.39 | 0.70 | 0.18 | 0.977 | F 71% |
| 27 | 3.28 to 3.47 | 0.56 | 0.23 | 0.976 | F 72% |
| 28 | 3.36 to 3.59 | 0.72 | 0.23 | 0.975 | F 69% |
| 29 | 3.45 to 3.69 | 0.66 | 0.21 | 0.973 | F 73% |
| 30 | 3.53 to 3.75 | 0.65 | 0.17 | 0.972 | F 70% |
| 31 | 3.57 to 3.83 | 0.71 | 0.17 | 0.971 | F 73% |
| 32 | 3.63 to 3.88 | 0.61 | 0.23 | 0.970 | F 76% |
| 33 | 3.73 to 3.92 | 0.71 | 0.26 | 0.969 | F 72% |
| 34 | 3.81 to 4.01 | 0.70 | 0.24 | 0.968 | F 74% |
| 35 | 3.93 to 4.10 | 0.64 | 0.25 | 0.966 | F 72% |
| 36 | 3.99 to 4.22 | 0.73 | 0.18 | 0.965 | F 70% |
| 37 | 4.07 to 4.30 | 0.72 | 0.16 | 0.963 | F 79% |
| 38 | 4.20 to 4.40 | 0.79 | 0.20 | 0.961 | F 81% |
| 39 | 4.29 to 4.48 | 0.75 | 0.20 | 0.960 | F 79% |
| 40 | 4.34 to 4.54 | 0.80 | 0.15 | 0.959 | F 80% |
| 41 | 4.40 to 4.61 | 0.84 | 0.17 | 0.958 | F 75% |
| 42 | 4.48 to 4.73 | 0.75 | 0.18 | 0.956 | F 78% |
| 43 | 4.54 to 4.79 | 0.70 | 0.20 | 0.955 | F 79% |
| 44 | 4.59 to 4.87 | 0.60 | 0.21 | 0.953 | F 82% |
| 45 | 4.63 to 4.93 | 0.53 | 0.19 | 0.952 | F 83% |
| 46 | 4.80 to 5.08 | 0.68 | 0.23 | 0.950 | F 80% |
| 47 | 4.97 to 5.13 | 0.55 | 0.18 | 0.947 | F 79% |
| 48 | 5.05 to 5.33 | 0.71 | 0.21 | 0.945 | F 80% |
| 49 | 5.24 to 5.45 | 0.71 | 0.16 | 0.941 | F 83% |
| 50 | 5.32 to 5.53 | 0.67 | 0.19 | 0.939 | F 83% |
| 51 | 5.47 to 5.62 | 0.48 | 0.18 | 0.937 | F 84% |
| 52 | 5.52 to 5.68 | 0.47 | 0.18 | 0.935 | F 84% |
| 53 | 5.60 to 5.76 | 0.53 | 0.18 | 0.934 | F 82% |
| 54 | 5.67 to 5.89 | 0.47 | 0.19 | 0.932 | F 87% |
| 55 | 5.85 to 5.98 | 0.22 | 0.10 | 0.929 | F 88% |
| 56 | 5.91 to 6.15 | 0.21 | 0.08 | 0.926 | F 87% |
| 57 | 6.02 to 6.31 | 0.24 | 0.08 | 0.923 | F 86% |
| 58 | 6.06 to 6.37 | 0.24 | 0.11 | 0.921 | F 85% |
| 59 | 6.23 to 6.45 | 0.25 | 0.16 | 0.918 | F 88% |
| 60 | 6.40 to 6.57 | 0.09 | 0.14 | 0.915 | F 88% |
| 61 | 6.49 to 6.64 | 0.05 | 0.21 | 0.913 | F 91% |
| 62 | 6.56 to 6.71 | 0.26 | 0.16 | 0.911 | F 92% |
| 63 | 6.66 to 6.84 | 0.39 | 0.15 | 0.909 | F 90% |
| 64 | 6.72 to 6.94 | 0.35 | 0.14 | 0.906 | F 89% |
| 65 | 6.83 to 7.06 | 0.32 | 0.13 | 0.903 | F 87% |
| 66 | 6.92 to 7.18 | 0.34 | 0.09 | 0.901 | F 87% |
| 67 | 7.02 to 7.21 | 0.34 | 0.15 | 0.898 | F 87% |
| 68 | 7.15 to 7.35 | 0.28 | 0.12 | 0.895 | F 89% |
| 69 | 7.23 to 7.42 | 0.32 | 0.14 | 0.893 | F 87% |
| 70 | 7.31 to 7.47 | 0.27 | 0.19 | 0.891 | F 91% |
| 71 | 7.50 to 7.63 | 0.25 | 0.05 | 0.886 | F 78% |
| 72 | 7.57 to 7.76 | 0.30 | 0.08 | 0.883 | F 79% |
| 73 | 7.72 to 7.86 | 0.33 | 0.10 | 0.880 | F 83% |
| 74 | 7.78 to 7.95 | 0.29 | 0.08 | 0.878 | F 85% |
| 75 | 7.84 to 8.04 | 0.36 | 0.06 | 0.877 | F 86% |
| 76 | 7.86 to 8.10 | 0.39 | 0.06 | 0.875 | F 86% |
| 77 | 7.94 to 8.14 | 0.37 | 0.07 | 0.873 | F 81% |
| 78 | 8.07 to 8.20 | 0.42 | 0.07 | 0.870 | F 82% |
| 79 | 8.18 to 8.39 | 0.28 | 0.06 | 0.866 | F 85% |
| 80 | 8.31 to 8.51 | 0.30 | 0.05 | 0.862 | F 86% |
| 81 | 8.41 to 8.56 | 0.32 | 0.05 | 0.859 | F 86% |
| 82 | 8.50 to 8.60 | 0.31 | 0.07 | 0.857 | F 85% |
| 83 | 8.55 to 8.68 | 0.39 | 0.09 | 0.856 | F 86% |
| 84 | 8.62 to 8.74 | 0.42 | 0.07 | 0.854 | F 86% |
| 85 | 8.66 to 8.81 | 0.45 | 0.06 | 0.852 | F 86% |
| 86 | 8.72 to 8.86 | 0.44 | 0.05 | 0.850 | F 86% |
| 87 | 8.78 to 8.93 | 0.43 | 0.06 | 0.848 | F 90% |
| 88 | 8.89 to 9.03 | 0.42 | 0.10 | 0.845 | F 88% |
| 89 | 8.94 to 9.09 | 0.41 | 0.10 | 0.844 | F 88% |
| 90 | 9.00 to 9.14 | 0.40 | 0.09 | 0.841 | F 88% |
| 91 | 9.08 to 9.23 | 0.47 | 0.08 | 0.839 | F 86% |
| 92 | 9.12 to 9.28 | 0.46 | 0.06 | 0.837 | F 86% |
| 93 | 9.22 to 9.40 | 0.40 | 0.07 | 0.834 | F 85% |
| 94 | 9.25 to 9.51 | 0.39 | 0.06 | 0.832 | F 82% |
| 95 | 9.33 to 9.61 | 0.43 | 0.06 | 0.828 | F 82% |
| 96 | 9.54 to 9.70 | 0.49 | 0.07 | 0.824 | F 82% |
| 97 | 9.66 to 9.81 | 0.40 | 0.06 | 0.821 | F 81% |
| 98 | 9.77 to 9.84 | 0.49 | 0.04 | 0.818 | F 86% |
| 99 | 9.97 to 10.04 | 0.30 | 0.04 | 0.811 | F 89% |
| 100 | 10.01 to 10.08 | 0.35 | 0.06 | 0.810 | F 90% |
| 101 | 10.07 to 10.14 | 0.06 | 0.05 | 0.808 | F 88% |
| 102 | 10.11 to 10.19 | 0.09 | 0.04 | 0.807 | F 88% |
| 103 | 10.17 to 10.37 | 0.18 | 0.05 | 0.802 | F 84% |
| 104 | 10.27 to 10.43 | 0.29 | 0.03 | 0.800 | F 84% |
| 105 | 10.54 to 10.70 | 0.23 | 0.07 | 0.790 | F 89% |
| 106 | 10.63 to 10.76 | 0.29 | 0.04 | 0.788 | F 89% |
| 107 | 11.03 to 11.09 | 0.69 | 0.01 | 0.775 | F 65% |
| 108 | 11.32 to 11.44 | 0.70 | 0.01 | 0.764 | F 72% |
| 109 | 11.75 to 11.86 | 0.36 | 0.02 | 0.749 | F 72% |
| 110 | 11.83 to 12.00 | 0.32 | 0.03 | 0.745 | F 68% |
| 111 | 14.50 to 14.70 | 0.53 | 0.02 | 0.648 | F 96% |
| 112 | 14.54 to 14.80 | 0.53 | 0.03 | 0.645 | F 95% |
| 113 | 14.84 to 15.05 | 0.36 | 0.01 | 0.635 | F 96% |
| 114 | 14.91 to 15.17 | 0.34 | 0.02 | 0.631 | F 94% |
| 115 | 15.44 to 15.68 | 0.57 | 0.10 | 0.611 | F 85% |
| 116 | 15.48 to 15.71 | 0.58 | 0.15 | 0.610 | F 87% |
| 117 | 15.51 to 15.98 | 0.69 | 0.08 | 0.604 | F 72% |
| 118 | 15.61 to 16.15 | 0.71 | 0.11 | 0.601 | F 73% |
| 119 | 16.00 to 16.48 | 0.47 | 0.06 | 0.588 | F 77% |
| 120 | 16.10 to 16.58 | 0.49 | 0.08 | 0.582 | F 77% |
| 121 | 16.42 to 16.86 | 0.47 | 0.08 | 0.571 | F 72% |
| 122 | 16.65 to 16.99 | 0.52 | 0.06 | 0.566 | F 70% |
| 123 | 16.88 to 17.25 | 0.52 | 0.06 | 0.557 | F 69% |
| 124 | 17.00 to 17.46 | 0.51 | 0.08 | 0.549 | F 75% |
| 125 | 17.14 to 17.63 | 0.49 | 0.05 | 0.541 | F 86% |
| 126 | 17.41 to 17.73 | 0.45 | 0.06 | 0.537 | F 88% |
| 127 | 17.59 to 17.94 | 0.37 | 0.05 | 0.531 | F 76% |
| 128 | 17.64 to 18.21 | 0.39 | 0.10 | 0.525 | F 76% |
| 129 | 18.00 to 18.34 | 0.47 | 0.12 | 0.516 | F 76% |
| 130 | 18.17 to 18.54 | 0.43 | 0.09 | 0.510 | F 76% |
| 131 | 18.46 to 19.46 | 0.31 | 0.13 | 0.488 | F 77% |
| 132 | 19.08 to 19.60 | 0.15 | 0.06 | 0.474 | F 84% |
| 133 | 19.50 to 19.75 | 0.16 | 0.05 | 0.466 | F 90% |
| 134 | 19.60 to 19.92 | 0.22 | 0.04 | 0.461 | F 88% |
| 135 | 19.96 to 20.47 | 0.19 | 0.06 | 0.443 | F 89% |
| 136 | 20.11 to 20.57 | 0.17 | 0.05 | 0.439 | F 93% |
| 137 | 20.42 to 20.88 | 0.14 | 0.06 | 0.434 | F 89% |
| 138 | 20.46 to 20.91 | 0.16 | 0.08 | 0.431 | F 89% |
| 139 | 20.86 to 21.15 | 0.10 | 0.08 | 0.424 | F 92% |
| 140 | 20.88 to 21.41 | 0.17 | 0.10 | 0.420 | F 88% |
| 141 | 21.39 to 21.51 | 0.17 | 0.01 | 0.407 | F 85% |
| 142 | 21.42 to 21.56 | 0.18 | 0.01 | 0.405 | F 84% |
| 143 | 22.29 to 22.39 | 0.07 | 0.01 | 0.379 | F 78% |
| 144 | 22.36 to 22.41 | 0.06 | 0.01 | 0.378 | F 77% |
| 145 | 23.54 to 24.02 | −0.01 | 0.01 | 0.340 | F 60% |
| 146 | 23.75 to 24.20 | −0.02 | 0.01 | 0.332 | F 58% |
| 147 | 24.34 to 24.61 | 0.12 | 0.01 | 0.318 | F 69% |
| 148 | 24.65 to 24.93 | 0.13 | 0.02 | 0.309 | F 67% |
| 149 | 25.47 to 25.56 | 0.18 | 0.01 | 0.291 | F 71% |
| 150 | 25.66 to 25.99 | 0.20 | 0.00 | 0.284 | F 70% |

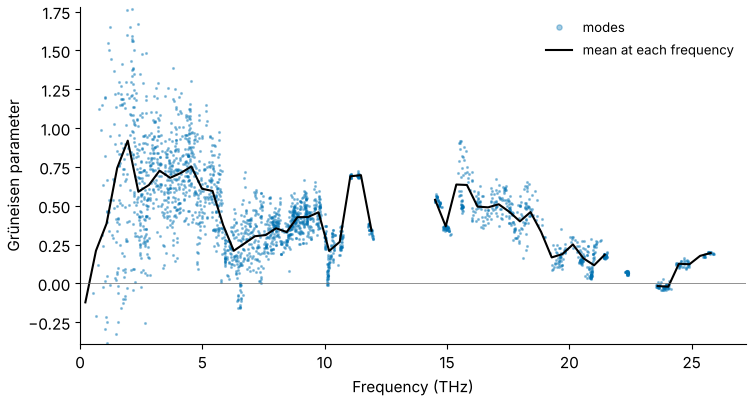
The volume Grüneisen parameters of 2,500 modes of F2 picked at random from the mesh, of which 38 lie outside the plot. A positive one softens as the crystal swells. Modes with a negative one hold 3.6% of the heat capacity at 300 K.

#### Expansion to first order

Warming at a fixed cell builds up a thermal pressure, positive in compression, whose slope with temperature is Σ c·γᵢ/V over the modes, where c is a mode's heat capacity. Letting the cell yield turns that into α = S·Σ c·γ/V. At 300 K, Cv = 2.3973 k per atom and V = 14.467 Å³ per atom, so Cv/V = 2.2879 MPa/K.

| Direction | γ, weighted by heat capacity | Thermal pressure's slope (MPa/K) | α (10⁻⁶/K) |
| --- | --- | --- | --- |
| xx | 0.409 | 0.935 | 23.39 |
| yy | 0.605 | 1.385 | 30.48 |
| zz | 0.425 | 0.971 | 2.65 |
| yz | 0.000 | 0.001 | 23.26 |
| xz | 0.061 | 0.139 | 11.85 |
| xy | 0.002 | 0.004 | 39.07 |

The first three add up to a volume coefficient of 56.5×10⁻⁶/K, and the shears are engineering strains. The tensor's principal values are −1.7, 8.0, 50.2×10⁻⁶/K. Zero-point motion alone swells the static cell by 0.99% in volume. The heat capacity at constant pressure adds T·V·α·C·α, which is 0.0215 k per atom at 300 K.

| T (K) | γ = αBV/Cv | α along a (10⁻⁶/K) | along b | along c | α volume | Volume over the static one (%) | Cp (J/(K mol of atoms)) |
| --- | --- | --- | --- | --- | --- | --- | --- |
| 30 | 1.022 | 6.24 | 10.76 | −0.62 | 12.06 | 1.004 | 2.060 |
| 40 | 0.933 | 8.52 | 14.77 | −0.07 | 17.55 | 1.019 | 3.286 |
| 50 | 0.861 | 10.45 | 18.01 | 0.49 | 22.31 | 1.039 | 4.525 |
| 75 | 0.731 | 13.98 | 23.65 | 1.67 | 31.31 | 1.107 | 7.486 |
| 100 | 0.653 | 16.32 | 27.22 | 2.60 | 37.54 | 1.193 | 10.057 |
| 125 | 0.605 | 18.01 | 29.69 | 3.35 | 42.13 | 1.293 | 12.192 |
| 150 | 0.573 | 19.31 | 31.50 | 3.99 | 45.69 | 1.403 | 13.962 |
| 200 | 0.534 | 21.21 | 33.97 | 4.96 | 50.80 | 1.645 | 16.701 |
| 250 | 0.510 | 22.49 | 35.52 | 5.66 | 54.20 | 1.908 | 18.674 |
| 300 | 0.495 | 23.38 | 36.54 | 6.15 | 56.52 | 2.185 | 20.111 |
| 350 | 0.484 | 24.02 | 37.23 | 6.51 | 58.14 | 2.472 | 21.174 |
| 400 | 0.477 | 24.47 | 37.72 | 6.77 | 59.31 | 2.766 | 21.973 |
| 450 | 0.471 | 24.81 | 38.08 | 6.96 | 60.17 | 3.065 | 22.585 |
| 500 | 0.467 | 25.07 | 38.34 | 7.11 | 60.82 | 3.367 | 23.064 |
| 600 | 0.461 | 25.42 | 38.70 | 7.32 | 61.71 | 3.980 | 23.758 |

Under 30 K the mesh is too coarse for the few modes that count. By 700 K the strain from warming has passed 1.7% in the mean or 3% in one direction, and a theory of first order gives no value.

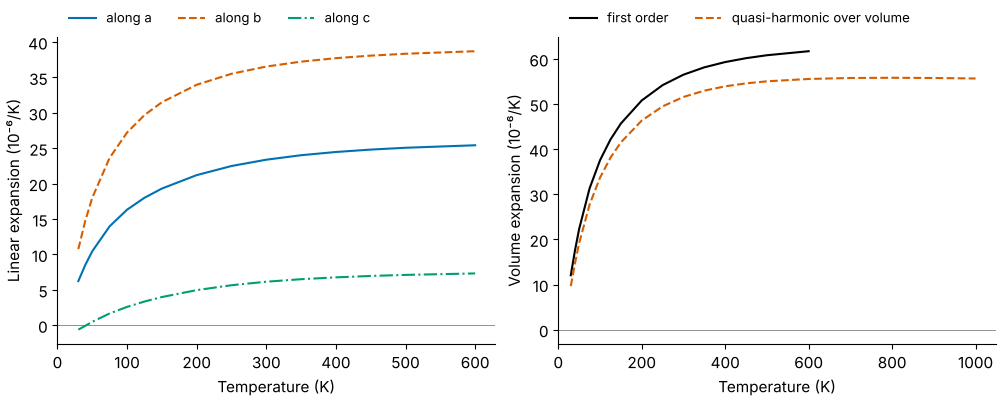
The coefficients of thermal expansion of F2, along the conventional cell's axes to first order (left) and of its volume (right). The first-order curves end before the strain from warming passes 1.7% in the mean or 3% in one direction. The quasi-harmonic curve ends where its least free energy leaves the volumes in the fit, or at 1,000 K.

#### The quasi-harmonic approximation over volume

At each of these volumes the cell's shape and the atoms were relaxed in the static potential, and the phonons were calculated again. Energies are in meV per atom, the static one being measured from the static minimum.

| Change (%) | Volume (Å³/atom) | Static energy | Static pressure (GPa) | Lowest mode (THz) | Mean (THz) | Phonons' free energy at 0 K | 300 K | 600 K | 900 K | In the fit |
| --- | --- | --- | --- | --- | --- | --- | --- | --- | --- | --- |
| −3.5 | 13.960 | 1.21 | 0.809 | 0.22 | 9.641 | 59.81 | 23.56 | −76.01 | −212.94 | yes |
| −2.0 | 14.177 | 0.38 | 0.431 | 0.20 | 9.591 | 59.50 | 22.86 | −77.28 | −214.80 | yes |
| −1.0 | 14.322 | 0.09 | 0.206 | 0.19 | 9.559 | 59.30 | 22.42 | −78.09 | −215.99 | yes |
| 0.0 | 14.467 | 0.00 | 0.000 | 0.18 | 9.529 | 59.11 | 21.99 | −78.88 | −217.16 | yes |
| 1.0 | 14.611 | 0.09 | −0.199 | 0.19 | 9.501 | 58.94 | 21.63 | −79.52 | −218.10 | yes |
| 2.0 | 14.756 | 0.36 | −0.410 | 0.22 | 9.473 | 58.76 | 21.29 | −80.13 | −218.98 | yes |
| 3.5 | 14.973 | 1.15 | −0.745 | 0.23 | 9.427 | 58.48 | 20.72 | −81.17 | −220.51 | yes |
| 5.0 | 15.190 | 2.37 | −1.063 | 0.23 | 9.378 | 58.18 | 20.02 | −82.45 | −222.40 | yes |
| 7.0 | 15.479 | 4.65 | −1.452 | 0.23 | 9.323 | 57.83 | 19.37 | −83.61 | −224.10 | yes |
| 9.5 | 15.841 | 8.41 | −1.868 | 0.23 | 9.251 | 57.39 | 18.32 | −85.56 | −226.97 | yes |

The static energy is fitted by a third-order Birch–Murnaghan curve, which gives the calculated pressures within 0.05 GPa, and the phonons' free energy by a parabola, which misses it at 300 K by at most 0.071 meV per atom. Their sum F is least at the equilibrium volume. There B = V·∂²F/∂V², α = (∂s/∂V)/B with s the entropy, and Cp = Cv + T·V·B·α².

| T (K) | Volume (Å³/atom) | B (GPa) | α volume (10⁻⁶/K) | The same to first order | Cp (J/(K mol of atoms)) |
| --- | --- | --- | --- | --- | --- |
| 0 | 14.6071 | 21.8 | 0.0 | 0.0 | 0.000 |
| 50 | 14.6128 | 21.9 | 19.2 | 22.3 | 4.556 |
| 75 | 14.6212 | 21.9 | 27.7 | 31.3 | 7.520 |
| 100 | 14.6325 | 21.9 | 33.7 | 37.5 | 10.092 |
| 125 | 14.6457 | 21.9 | 38.1 | 42.1 | 12.227 |
| 150 | 14.6603 | 21.9 | 41.5 | 45.7 | 13.997 |
| 200 | 14.6927 | 21.9 | 46.3 | 50.8 | 16.733 |
| 250 | 14.7280 | 22.0 | 49.5 | 54.2 | 18.701 |
| 300 | 14.7651 | 22.0 | 51.6 | 56.5 | 20.132 |
| 350 | 14.8041 | 22.0 | 53.0 | 58.1 | 21.187 |
| 400 | 14.8436 | 22.0 | 53.9 | 59.3 | 21.978 |
| 450 | 14.8841 | 22.0 | 54.6 | 60.2 | 22.583 |
| 500 | 14.9250 | 22.0 | 55.0 | 60.8 | 23.055 |
| 600 | 15.0077 | 22.0 | 55.6 | 61.7 | 23.733 |
| 700 | 15.0914 | 22.1 | 55.8 | none | 24.193 |
| 800 | 15.1760 | 22.1 | 55.8 | none | 24.524 |
| 900 | 15.2607 | 22.1 | 55.8 | none | 24.776 |
| 1000 | 15.3462 | 22.1 | 55.7 | none | 24.977 |

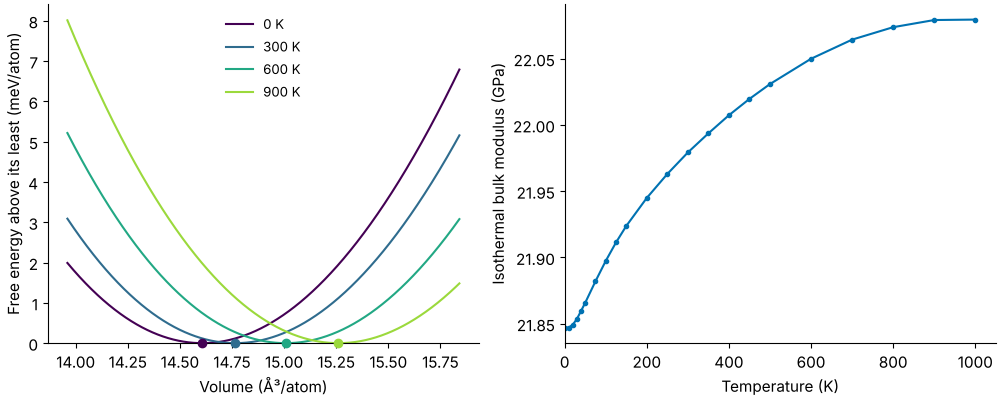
The fitted quasi-harmonic free energy of F2 against volume, each curve measured from its own lowest value, with a dot on each minimum that lies inside the range (left). The bulk modulus is the curvature at the minimum (right).

#### Error bars

The first-order calculation was repeated with a supercell of 1400 atoms, a mesh of 6×4×4 and strains of ±1.0%. Its lowest mode is 0.26 THz. At 300 K the two runs give the following.

| Run | α along a (10⁻⁶/K) | along b | along c | α volume | γ = αBV/Cv | Static B (GPa) | Cp (J/(K mol of atoms)) | Entropy (J/(K mol of atoms)) |
| --- | --- | --- | --- | --- | --- | --- | --- | --- |
| Main | 23.38 | 36.54 | 6.15 | 56.52 | 0.49 | 20.03 | 20.11 | 24.18 |
| Repeated | 23.02 | 36.35 | 6.42 | 56.32 | 0.50 | 20.37 | 20.11 | 24.18 |

The fit over volume was repeated without an outer volume.

| Fit | B (GPa) | α volume (10⁻⁶/K) |
| --- | --- | --- |
| All volumes | 21.98 | 51.57 |
| Without the smallest | 21.63 | 51.03 |
| Without the largest | 22.68 | 49.05 |

| Value | Source | Arithmetic | Change |
| --- | --- | --- | --- |
| Volume expansion, first order (10⁻⁶/K) | supercell, mesh and strain | 56.32 − 56.52 | −0.20 |
| Volume expansion, first order (10⁻⁶/K) | the two theories | 51.57 − 56.52 | −4.95 |
| Volume expansion, quasi-harmonic over volume (10⁻⁶/K) | the two theories | 56.52 − 51.57 | 4.95 |
| Volume expansion, quasi-harmonic over volume (10⁻⁶/K) | the fit's range | 49.05 − 51.57 | −2.52 |
| Grüneisen parameter, αBV/Cv | supercell, mesh and strain | 0.50 − 0.49 | 0.01 |
| Grüneisen parameter, αBV/Cv | the two theories | −4.95 × 0.0088, which is BV/Cv in 10⁶ K | −0.04 |
| Cp (J/(K mol of atoms)) | supercell, mesh and strain | 20.11 − 20.11 | 0.00 |
| Cp (J/(K mol of atoms)) | the expansion's bar | 2 × 4.95/59.83 × 0.18, which is Cp − Cv; 59.83 is the sum of the principal expansions without their signs | 0.03 |
| Vibrational entropy (J/(K mol of atoms)) | supercell, mesh and strain | 24.18 − 24.18 | 0.00 |
| Static bulk modulus (GPa) | supercell, mesh and strain | 20.37 − 20.03 | 0.34 |
| Bulk modulus, quasi-harmonic over volume (GPa) | the fit's range | 22.68 − 21.98 | 0.70 |

A value's bar is the root of the sum of the squares of its changes, and at least one in the last place that is printed.

### The polymorph's values

| At 300 K | Value | Error bar | The bar covers |
| --- | --- | --- | --- |
| Volume expansion, first order (10⁻⁶/K) | 56.5 | ±5.0 | supercell, mesh and strain; the two theories |
| Volume expansion, quasi-harmonic over volume (10⁻⁶/K) | 51.6 | ±5.6 | the two theories; the fit's range |
| Grüneisen parameter, αBV/Cv | 0.49 | ±0.04 | supercell, mesh and strain; the two theories |
| Cp (J/(K mol of atoms)) | 20.11 | ±0.03 | supercell, mesh and strain; the expansion's bar |
| Vibrational entropy (J/(K mol of atoms)) | 24.18 | ±0.01 | supercell, mesh and strain |
| Static bulk modulus (GPa) | 20.0 | ±0.3 | supercell, mesh and strain |
| Bulk modulus, quasi-harmonic over volume (GPa) | 22.0 | ±0.7 | the fit's range |
| Cp (J/(g K)) | 0.633 | ±0.001 | supercell, mesh and strain; the expansion's bar |
| Debye temperature of the hot limit, from the mean square frequency (K) | 717 | not calculated | nothing |

The linear expansion of F2 at 300 K, to first order and in 10⁻⁶/K, is:

| Run | Along a | Along b | Along c | Least principal value | Middle | Greatest |
| --- | --- | --- | --- | --- | --- | --- |
| Main | 23.4 | 36.5 | 6.2 | −1.7 | 8.0 | 50.2 |
| Repeated with other settings | 23.0 | 36.4 | 6.4 | −1.2 | 7.6 | 50.0 |

As a test, six supercells were drawn from the harmonic phonons' own distribution of displacements, with zero-point motion. This is the rms force that the harmonic constants miss in them, as a share of the whole, at the first of 100, 300 and 600 K where it passes 40%. The test's supercell is smaller than the phonons', and has harmonic constants of its own. A large share need not shift an element's mean frequency much.

| T (K) | All atoms of F2 | F | V | Sb | Ce |
| --- | --- | --- | --- | --- | --- |
| 600 | 49% | 52% | 49% | 36% | 49% |

No bar covers anharmonicity beyond the quasi-harmonic level or the functional's error. The potential has no spins, so magnetic order, its heat capacity and its coupling to the lattice are left out. In F2 49% of the rms force at 600 K isn't harmonic, so its values at that temperature and above are rough. No separate long-range electric term is added to the phonons, so the splitting of longitudinal from transverse optical modes is missing at Γ and rough near it. Values above room temperature assume that the phase survives.

## Inelastic neutron scattering of polymorph F2

The phonons here are calculated in the learned interatomic potential that was used for the structure search.

A neutron that creates a phonon loses that phonon's energy, so the scattering at each momentum transfer Q maps the spectrum. For one mode of angular frequency ω and eigenvector e, the strength is |Σ b·exp(−Q·U·Q/2)·(Q·e)/√m|²·(n + 1)·ħ/(2ω). Σ runs over the primitive cell's N atoms, b is the natural element's coherent scattering length in pymatgen's table, U the atom's mean square displacement, m its mass and n the mode's occupation. The dynamical matrix is taken at Q with the atoms' positions in its phases, so e already holds the phase factor through which the atoms interfere. S(Q, E) is the sum of the strengths in an energy bin, averaged over the directions of Q, and divided by N and by the bin's width. Modes under 0.1 THz are left out.

Polymorph F2's values are those of ordering F2-1 (P-1, 50 atoms) alone. It stands for 100% of the weight at 300 K, which is its own and that of any other orderings that weren't calculated and are assigned to it. It is periodic, so disorder among the sites isn't included.

### Polymorph F2

The phonons are the learned potential's, from a supercell of 3250 atoms. In each of 40 shells of Q, 0.25 1/Å thick, 100 vectors were drawn at random. The table gives S(Q, E) in thousandths of fm² per meV and atom, averaged over ranges of Q in 1/Å. Empty rows are skipped. Below the optical modes the scattering comes from few of the vectors, and is the least sure. Warming fills the low modes, but its thermal factor also weakens every one-phonon line, so the warm spectrum can lie under the cold one at high energies.

| Energy (meV) | 20 K, Q 0 to 2 | 20 K, Q 2 to 4 | 20 K, Q 4 to 6 | 20 K, Q 6 to 8 | 20 K, Q 8 to 10 | 300 K, Q 2 to 10 |
| --- | --- | --- | --- | --- | --- | --- |
| 0.0 to 2.6 | 0.5 | 11.6 | 29.0 | 36.3 | 40.8 | 144.4 |
| 2.6 to 5.2 | 2.5 | 47.7 | 111.2 | 181.2 | 242.4 | 364.3 |
| 5.2 to 7.8 | 2.7 | 49.5 | 118.9 | 183.0 | 247.1 | 258.6 |
| 7.8 to 10.4 | 2.7 | 51.0 | 127.4 | 193.0 | 258.6 | 201.6 |
| 10.4 to 13.0 | 3.1 | 50.7 | 120.4 | 198.3 | 259.3 | 163.0 |
| 13.0 to 15.6 | 1.8 | 31.3 | 73.0 | 120.3 | 162.0 | 92.7 |
| 15.6 to 18.2 | 2.1 | 30.0 | 72.5 | 120.3 | 168.4 | 86.2 |
| 18.2 to 20.8 | 1.9 | 25.6 | 62.2 | 100.4 | 138.5 | 66.6 |
| 20.8 to 23.4 | 1.7 | 17.8 | 44.4 | 71.2 | 108.4 | 45.8 |
| 23.4 to 26.0 | 1.6 | 16.2 | 39.8 | 69.7 | 92.6 | 39.2 |
| 26.0 to 28.6 | 2.1 | 16.4 | 44.3 | 72.0 | 105.6 | 38.0 |
| 28.6 to 31.2 | 2.2 | 13.4 | 34.0 | 61.3 | 88.0 | 30.1 |
| 31.2 to 33.8 | 2.8 | 14.4 | 37.1 | 67.1 | 89.8 | 29.7 |
| 33.8 to 36.4 | 3.2 | 15.3 | 36.2 | 66.2 | 91.4 | 28.7 |
| 36.4 to 39.0 | 3.9 | 14.1 | 36.2 | 65.0 | 95.0 | 29.9 |
| 39.0 to 41.6 | 2.7 | 8.9 | 24.2 | 44.4 | 65.2 | 20.5 |
| 41.6 to 44.2 | 2.6 | 7.7 | 21.0 | 39.5 | 55.6 | 17.0 |
| 44.2 to 46.8 | 0.5 | 1.9 | 5.1 | 10.4 | 14.6 | 4.1 |
| 46.8 to 49.4 | 0.6 | 3.2 | 7.7 | 14.5 | 20.5 | 6.8 |
| 49.4 to 52.0 | 0.1 | 0.4 | 1.0 | 2.1 | 3.1 | 1.0 |
| 59.8 to 62.4 | 0.4 | 4.8 | 12.4 | 21.4 | 30.3 | 9.8 |
| 62.4 to 65.0 | 0.3 | 3.2 | 7.8 | 14.1 | 19.9 | 6.3 |
| 65.0 to 67.6 | 0.3 | 2.4 | 6.1 | 10.1 | 15.8 | 4.8 |
| 67.6 to 70.2 | 0.4 | 2.6 | 6.3 | 11.1 | 15.8 | 4.9 |
| 70.2 to 72.8 | 0.4 | 2.9 | 7.5 | 13.4 | 19.1 | 5.8 |
| 72.8 to 75.4 | 0.4 | 2.7 | 7.1 | 11.9 | 17.5 | 5.4 |
| 75.4 to 78.0 | 0.2 | 1.3 | 3.6 | 5.6 | 8.5 | 2.6 |
| 78.0 to 80.6 | 0.3 | 1.0 | 2.8 | 5.8 | 7.2 | 2.2 |
| 80.6 to 83.2 | 0.6 | 1.8 | 5.2 | 9.7 | 14.7 | 4.4 |
| 83.2 to 85.8 | 0.7 | 2.7 | 6.4 | 12.5 | 18.2 | 4.6 |
| 85.8 to 88.4 | 0.6 | 2.0 | 5.2 | 10.5 | 14.9 | 3.9 |
| 88.4 to 91.0 | 0.3 | 1.5 | 3.9 | 6.6 | 9.6 | 2.1 |
| 91.0 to 93.6 | 0.2 | 1.4 | 3.6 | 6.3 | 9.3 | 2.1 |
| 96.2 to 98.8 | 0.1 | 0.6 | 1.6 | 2.8 | 4.2 | 1.0 |
| 98.8 to 101.4 | 0.1 | 0.8 | 1.7 | 3.3 | 4.6 | 1.2 |
| 101.4 to 104.0 | 0.1 | 0.7 | 1.9 | 2.9 | 4.4 | 1.2 |
| 104.0 to 106.6 | 0.1 | 0.8 | 2.1 | 3.6 | 5.4 | 1.3 |
| 106.6 to 109.2 | 0.0 | 0.2 | 0.6 | 0.9 | 1.5 | 0.4 |

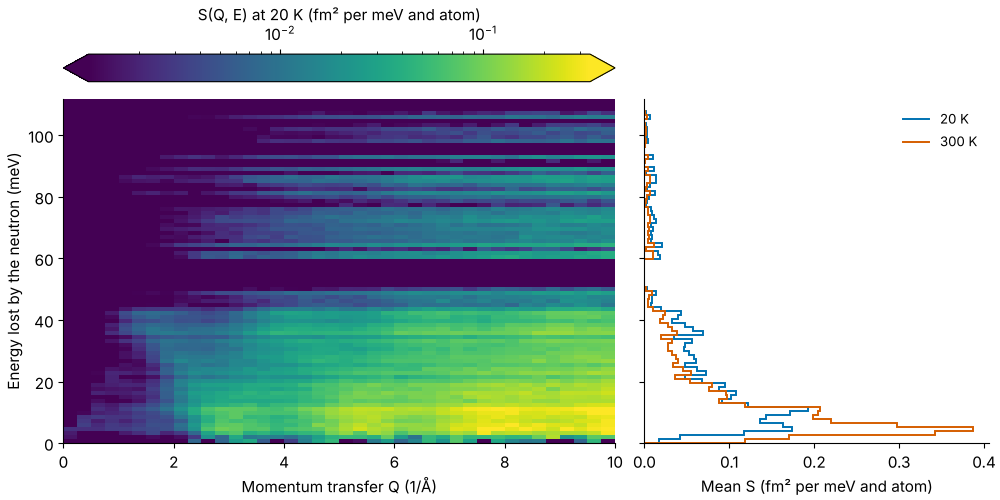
The coherent one-phonon scattering by a powder of F2 at 20 K (left, on a logarithmic scale), and its mean over Q from 2 to 10 1/Å at two temperatures (right). The speckle comes from sampling 100 vectors in each shell of Q.

These are the peaks of the mean spectrum at 20 K. A peak is a bin, 1.30 meV wide, that stands over three combined standard errors above the dip between it and any higher one. The search starts after the first bin that lies wholly above 0.1 THz, and at most the ten highest are listed.

| Energy (meV) | THz | S (fm² per meV and atom) | Standard error of S over ten batches of directions |
| --- | --- | --- | --- |
| 4.5 | 1.10 | 0.1743 | ±0.0044 |
| 11.0 | 2.67 | 0.1928 | ±0.0021 |
| 16.2 | 3.93 | 0.1076 | ±0.0023 |
| 18.8 | 4.56 | 0.0953 | ±0.0010 |
| 22.7 | 5.50 | 0.0730 | ±0.0011 |
| 26.6 | 6.44 | 0.0608 | ±0.0007 |
| 33.1 | 8.02 | 0.0564 | ±0.0007 |
| 35.7 | 8.64 | 0.0692 | ±0.0009 |
| 42.2 | 10.22 | 0.0428 | ±0.0006 |
| 64.3 | 15.56 | 0.0202 | ±0.0005 |

### Limits

As a test, six supercells were drawn from the harmonic phonons' own distribution of displacements, with zero-point motion. This is the rms force that the harmonic constants miss in them, as a share of the whole, at the first of 100, 300 and 600 K where it passes 40%. The test's supercell is smaller than the phonons', and has harmonic constants of its own. A large share need not shift an element's mean frequency much.

| T (K) | All atoms of F2 | F | V | Sb | Ce |
| --- | --- | --- | --- | --- | --- |
| 600 | 49% | 52% | 49% | 36% | 49% |

The bars cover the sampling alone. Incoherent scattering, absorption, scattering by several phonons and the modes' widths are left out, as is which Q and E an instrument can reach. In F2 49% of the rms force at 600 K isn't harmonic, so its values at that temperature and above are rough. No separate long-range electric term is added to the phonons, so the splitting of longitudinal from transverse optical modes is missing at Γ and rough near it. The potential has no spins, and magnetic scattering is left out.

## Powder patterns and thermal motion of polymorph F2

DFT here is VASP in r²SCAN+rVV10.

The phonons here are calculated in the learned interatomic potential that was used for the structure search.

A powder pattern is how a laboratory would recognise the phase. The lines' places follow from the cell by Bragg's law, λ = 2d sin θ, and their strengths from the structure factor F = Σ f·exp(−2π² g·U·g)·exp(2πi g·r), summed over the atoms. Here g is the reciprocal vector of length 1/d, r an atom's place, U its tensor of mean square displacements, and f its scattering strength. For X-rays f starts at the atomic number and falls with sin θ/λ, and for neutrons it's a fixed length, which doesn't grow with the atomic number. Both come from standard tables for neutral, natural atoms. The wavelength is set to λ = 1.5406 Å (copper Kα₁) throughout.

Polymorph F2's values are those of ordering F2-1 (P-1, 50 atoms) alone. It stands for 100% of the weight at 300 K, which is its own and that of any other orderings that weren't calculated and are assigned to it. It is periodic, so disorder among the sites isn't included.

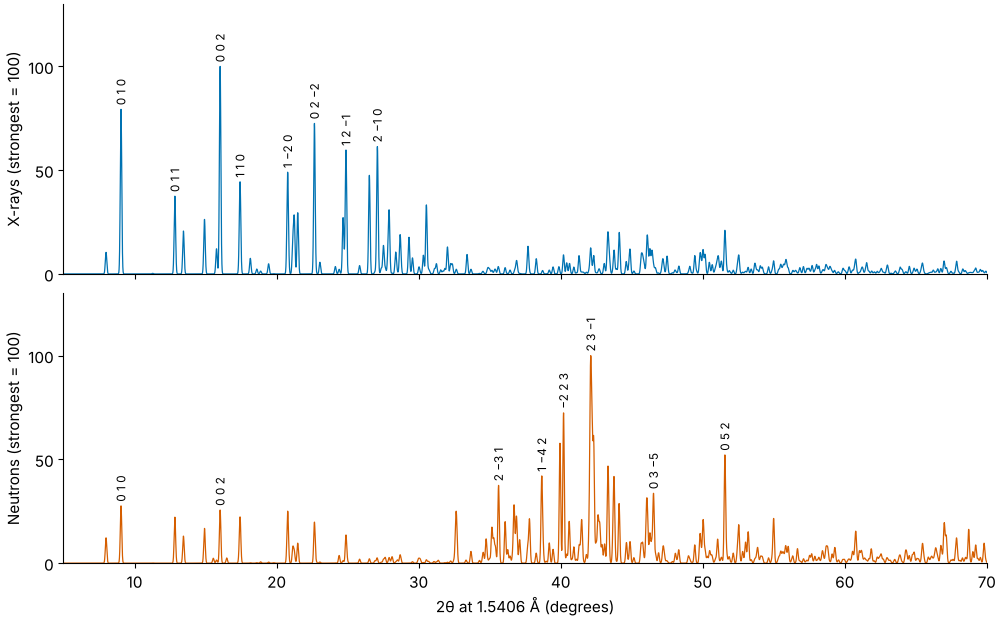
The calculated powder pattern of F2, for X-rays (top) and neutrons (bottom). Lines are given a full width of 0.12°, and some strong peaks are labelled, in the conventional cell of F2, by the reflection that adds the most at their top.

### Polymorph F2

DFT's static cell, in P-1, has a = 6.615, b = 9.860 and c = 11.114 Å, with α = 96.9°, β = 90.0° and γ = 98.8°. The thermal strain comes from the learned potential's phonons in twelve strained cells. To first order it is the elastic compliance times Σ E·γ/V, where E is a mode's energy with its zero-point part, γ its Grüneisen tensor and V the volume. At 300 K that gives 0.90%, 1.29% and 0.30% along a, b and c. The cell then has a = 6.674, b = 9.986 and c = 11.147 Å, with α = 97.4°, β = 89.7° and γ = 99.5°, which is 2.2% larger in volume. The fractional coordinates are left as DFT's.

#### Thermal motion

An atom of mass m has U = Σ E·e·e*/(m·ω²), averaged over the mesh's wave vectors and summed over the branches, where E is a mode's energy with its zero-point part and e the atom's part of its eigenvector. These come from the learned potential's harmonic phonons, on a mesh of 10×6×6. A finite mesh misses a little of the longest waves' motion. At 300 K the distinct sites have the following, in Å², with B = 8π²U for the mean.

| Element and Wyckoff letter | x | y | z | Least U | Middle | Greatest | Mean U | B |
| --- | --- | --- | --- | --- | --- | --- | --- | --- |
| F i | 0.6815 | 0.0353 | 0.9414 | 0.0158 | 0.0187 | 0.0373 | 0.0240 | 1.89 |
| F i | 0.2628 | 0.0390 | 0.2917 | 0.0133 | 0.0417 | 0.0621 | 0.0391 | 3.08 |
| F i | 0.7336 | 0.6058 | 0.9423 | 0.0095 | 0.0194 | 0.0291 | 0.0193 | 1.52 |
| F i | 0.2078 | 0.4264 | 0.4493 | 0.0092 | 0.0279 | 0.0332 | 0.0234 | 1.85 |
| F i | 0.1902 | 0.5125 | 0.6844 | 0.0082 | 0.0197 | 0.0469 | 0.0249 | 1.97 |
| F i | 0.4520 | 0.3350 | 0.2684 | 0.0130 | 0.0202 | 0.0317 | 0.0216 | 1.71 |
| F i | 0.2781 | 0.7615 | 0.2142 | 0.0101 | 0.0222 | 0.0336 | 0.0219 | 1.73 |
| F i | 0.5686 | 0.5841 | 0.1495 | 0.0098 | 0.0158 | 0.0186 | 0.0147 | 1.16 |
| F i | 0.9848 | 0.5648 | 0.1170 | 0.0124 | 0.0171 | 0.0197 | 0.0164 | 1.29 |
| F i | 0.9115 | 0.3409 | 0.5941 | 0.0134 | 0.0165 | 0.0269 | 0.0189 | 1.50 |
| F i | 0.4671 | 0.3703 | 0.6094 | 0.0134 | 0.0177 | 0.0289 | 0.0200 | 1.58 |
| F i | 0.8275 | 0.8304 | 0.5016 | 0.0101 | 0.0325 | 0.0594 | 0.0340 | 2.69 |
| F i | 0.0278 | 0.1837 | 0.9435 | 0.0093 | 0.0264 | 0.0394 | 0.0250 | 1.97 |
| F i | 0.3861 | 0.1683 | 0.8990 | 0.0121 | 0.0160 | 0.0224 | 0.0168 | 1.33 |
| F i | 0.5857 | 0.9178 | 0.3403 | 0.0177 | 0.0277 | 0.0454 | 0.0303 | 2.39 |
| F i | 0.9912 | 0.6958 | 0.7661 | 0.0114 | 0.0222 | 0.0363 | 0.0233 | 1.84 |
| F i | 0.6431 | 0.1000 | 0.1842 | 0.0090 | 0.0248 | 0.0330 | 0.0223 | 1.76 |
| F i | 0.2919 | 0.6756 | 0.9025 | 0.0150 | 0.0206 | 0.0329 | 0.0228 | 1.80 |
| F i | 0.7236 | 0.2355 | 0.3866 | 0.0144 | 0.0266 | 0.0439 | 0.0283 | 2.23 |
| F i | 0.1506 | 0.2532 | 0.7320 | 0.0094 | 0.0133 | 0.0224 | 0.0150 | 1.19 |
| V i | 0.2747 | 0.6971 | 0.7498 | 0.0076 | 0.0135 | 0.0146 | 0.0119 | 0.94 |
| V i | 0.1854 | 0.3258 | 0.5793 | 0.0074 | 0.0112 | 0.0131 | 0.0106 | 0.83 |
| V i | 0.8042 | 0.6830 | 0.0986 | 0.0080 | 0.0088 | 0.0117 | 0.0095 | 0.75 |
| Sb i | 0.5605 | 0.0614 | 0.7975 | 0.0089 | 0.0133 | 0.0188 | 0.0136 | 1.08 |
| Ce i | 0.7477 | 0.4892 | 0.7414 | 0.0079 | 0.0091 | 0.0108 | 0.0092 | 0.73 |

| T (K) | Mean U of F | Mean U of V | Mean U of Sb | Mean U of Ce |
| --- | --- | --- | --- | --- |
| 0 | 0.0048 | 0.0018 | 0.0015 | 0.0013 |
| 100 | 0.0091 | 0.0040 | 0.0048 | 0.0033 |
| 200 | 0.0159 | 0.0073 | 0.0092 | 0.0062 |
| 300 | 0.0231 | 0.0106 | 0.0136 | 0.0092 |
| 400 | 0.0304 | 0.0141 | 0.0181 | 0.0123 |
| 600 | 0.0452 | 0.0209 | 0.0271 | 0.0183 |
| 900 | 0.0675 | 0.0313 | 0.0407 | 0.0274 |

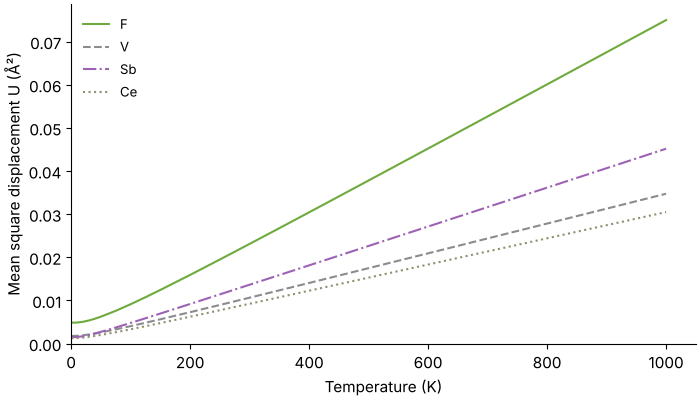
The harmonic mean square displacement along one direction in F2, averaged over directions and over each element's atoms. What remains at 0 K is zero-point motion.

#### The strongest X-ray line, worked through

For 0 0 2, d = 5.5264 Å, so 2θ = 16.02° and sin θ/λ = 0.0905 per Å. Each element's sum is over its atoms in the calculated cell of 50, and holds their phases and thermal factors.

| Element | f (electrons) | Sum, real part | Imaginary part |
| --- | --- | --- | --- |
| F | 8.42 | −2.450 | 0.000 |
| V | 20.83 | −0.253 | 0.000 |
| Sb | 47.83 | −1.637 | 0.000 |
| Ce | 53.72 | −1.978 | 0.000 |

Adding f times each sum gives |F| = 210.4 electrons. The line's strength is |F|² times the number of equivalent reflections, 2, times the Lorentz and polarisation factor (1 + cos²2θ)/(sin²θ·cos θ) = 100.0. Neutrons have the same form without the factor 1 + cos²2θ.

#### Lines

From 2θ = 3.1° to 70°, 445 distinct reflections reach 1% of the strongest for X-rays or for neutrons. These are the 150 strongest. Reflections that overlap are listed apart.

| h k l | d (Å) | 2θ (°) | Equivalents | X-ray F (electrons) | X-ray strength (strongest = 100) | Neutron F (fm) | Neutron strength (strongest = 100) |
| --- | --- | --- | --- | --- | --- | --- | --- |
| 0 0 1 | 11.0527 | 7.99 | 2 | 33.6 | 10.4 | 11.2 | 16.9 |
| 0 1 0 | 9.7674 | 9.05 | 2 | 105.0 | 79.4 | 19.1 | 38.2 |
| 0 1 1 | 6.8896 | 12.84 | 2 | 102.8 | 37.5 | 24.3 | 30.6 |
| 1 0 0 | 6.5820 | 13.44 | 2 | 80.0 | 20.7 | 19.5 | 18.0 |
| 1 −1 0 | 5.9314 | 14.92 | 2 | 100.3 | 26.3 | 24.5 | 23.2 |
| 1 0 1 | 5.6148 | 15.77 | 2 | 72.1 | 12.1 | 7.7 | 2.1 |
| 0 0 2 | 5.5264 | 16.02 | 2 | 210.4 | 100.0 | 32.4 | 35.4 |
| −1 1 1 | 5.0927 | 17.40 | 2 | 75.3 | 10.8 | 9.7 | 2.7 |
| 1 1 0 | 5.0830 | 17.43 | 2 | 136.2 | 35.2 | 31.0 | 27.3 |
| 0 2 0 | 4.8837 | 18.15 | 2 | 65.5 | 7.5 | 3.2 | 0.3 |
| 1 −2 0 | 4.2746 | 20.76 | 2 | 148.8 | 29.3 | 29.8 | 18.0 |
| 0 2 1 | 4.2674 | 20.80 | 2 | 69.7 | 6.4 | 20.9 | 8.8 |
| 1 0 −2 | 4.2670 | 20.80 | 2 | 111.7 | 16.5 | 22.4 | 10.1 |
| 1 0 2 | 4.1985 | 21.14 | 2 | 109.0 | 15.2 | 22.8 | 10.2 |
| 1 −1 2 | 4.1787 | 21.25 | 2 | 143.4 | 26.0 | 19.6 | 7.4 |
| 1 −2 1 | 4.1322 | 21.49 | 2 | 154.7 | 29.5 | 26.5 | 13.4 |
| −1 1 2 | 3.9204 | 22.66 | 2 | 171.2 | 32.4 | 27.3 | 12.7 |
| 0 2 −2 | 3.9202 | 22.66 | 2 | 190.7 | 40.2 | 29.2 | 14.6 |
| −1 2 1 | 3.8558 | 23.05 | 2 | 72.8 | 5.7 | 6.7 | 0.7 |
| 0 1 −3 | 3.6048 | 24.68 | 2 | 156.2 | 22.5 | 10.3 | 1.5 |
| 1 1 2 | 3.6002 | 24.71 | 2 | 76.8 | 5.4 | 2.5 | 0.1 |
| 1 2 −1 | 3.5754 | 24.88 | 2 | 256.3 | 59.7 | 35.9 | 18.4 |
| 1 2 1 | 3.3571 | 26.53 | 2 | 244.7 | 47.5 | 15.2 | 2.9 |
| 2 0 0 | 3.2910 | 27.07 | 2 | 144.9 | 16.0 | 16.1 | 3.2 |
| 2 −1 0 | 3.2875 | 27.10 | 2 | 250.0 | 47.4 | 5.9 | 0.4 |
| 0 3 −1 | 3.2389 | 27.52 | 2 | 91.5 | 6.2 | 7.6 | 0.7 |
| 1 0 −3 | 3.2376 | 27.53 | 2 | 101.3 | 7.5 | 12.4 | 1.8 |
| 1 2 −2 | 3.2020 | 27.84 | 2 | 108.7 | 8.5 | 4.7 | 0.3 |
| 1 0 3 | 3.1926 | 27.92 | 2 | 200.0 | 28.5 | 18.0 | 3.7 |
| 2 0 1 | 3.1401 | 28.40 | 2 | 90.4 | 5.6 | 6.6 | 0.5 |
| 1 −3 1 | 3.1093 | 28.69 | 2 | 152.5 | 15.6 | 20.6 | 4.6 |
| −1 1 3 | 3.0437 | 29.32 | 2 | 165.9 | 17.7 | 3.0 | 0.1 |
| 0 3 1 | 3.0189 | 29.57 | 2 | 110.8 | 7.7 | 9.6 | 0.9 |
| 1 −2 3 | 2.9443 | 30.33 | 2 | 123.0 | 9.0 | 6.6 | 0.4 |
| −1 3 1 | 2.9244 | 30.54 | 2 | 237.7 | 33.2 | 15.2 | 2.2 |
| −2 1 2 | 2.7922 | 32.03 | 2 | 156.5 | 13.0 | 8.3 | 0.6 |
| 1 3 0 | 2.7437 | 32.61 | 2 | 32.0 | 0.5 | 51.0 | 22.2 |
| 1 3 −1 | 2.7382 | 32.68 | 2 | 11.8 | 0.1 | 47.4 | 19.2 |
| 2 1 −2 | 2.6800 | 33.41 | 2 | 138.8 | 9.3 | 3.7 | 0.1 |
| −1 2 3 | 2.6589 | 33.68 | 2 | 28.3 | 0.4 | 26.5 | 5.7 |
| 1 3 1 | 2.5934 | 34.56 | 2 | 35.9 | 0.6 | 27.3 | 5.7 |
| 1 3 −2 | 2.5796 | 34.75 | 2 | 13.8 | 0.1 | 45.6 | 15.8 |
| 0 2 −4 | 2.5507 | 35.15 | 2 | 62.6 | 1.7 | 55.5 | 22.9 |
| 2 2 0 | 2.5415 | 35.29 | 2 | 29.8 | 0.4 | 44.7 | 14.8 |
| 1 0 4 | 2.5330 | 35.41 | 2 | 3.8 | 0.0 | 35.6 | 9.3 |
| 2 −3 1 | 2.5181 | 35.63 | 2 | 73.6 | 2.3 | 84.1 | 51.3 |
| 2 −1 3 | 2.4867 | 36.09 | 2 | 86.1 | 3.0 | 62.4 | 27.6 |
| 2 0 −3 | 2.4747 | 36.27 | 2 | 23.0 | 0.2 | 35.7 | 9.0 |
| −1 1 4 | 2.4457 | 36.72 | 2 | 24.0 | 0.2 | 74.3 | 37.9 |
| 1 −2 4 | 2.4375 | 36.84 | 2 | 26.9 | 0.3 | 30.0 | 6.2 |
| 2 0 3 | 2.4346 | 36.89 | 2 | 86.5 | 2.9 | 60.9 | 25.3 |
| −2 1 3 | 2.4204 | 37.11 | 2 | 23.1 | 0.2 | 46.8 | 14.8 |
| 2 −2 3 | 2.3859 | 37.67 | 2 | 102.7 | 3.9 | 36.4 | 8.7 |
| 2 −3 2 | 2.3838 | 37.71 | 2 | 155.8 | 9.0 | 15.0 | 1.5 |
| 2 1 −3 | 2.3779 | 37.80 | 2 | 42.6 | 0.7 | 66.2 | 28.5 |
| 1 −4 2 | 2.3270 | 38.66 | 2 | 2.2 | 0.0 | 92.5 | 53.5 |
| 1 2 −4 | 2.3233 | 38.73 | 2 | 68.7 | 1.7 | 29.2 | 5.3 |
| 0 4 1 | 2.3218 | 38.75 | 2 | 5.0 | 0.0 | 36.0 | 8.1 |
| 0 3 3 | 2.2965 | 39.20 | 2 | 73.8 | 1.9 | 47.0 | 13.5 |
| 0 2 4 | 2.2816 | 39.46 | 2 | 100.2 | 3.4 | 39.1 | 9.2 |
| 2 1 3 | 2.2549 | 39.95 | 2 | 4.9 | 0.0 | 116.4 | 79.9 |
| −2 2 3 | 2.2414 | 40.20 | 2 | 127.8 | 5.3 | 131.0 | 100.0 |
| −2 3 2 | 2.2296 | 40.42 | 2 | 129.9 | 5.4 | 32.1 | 5.9 |
| 3 −1 0 | 2.2206 | 40.59 | 2 | 49.2 | 0.8 | 64.2 | 23.6 |
| 1 −3 4 | 2.2034 | 40.93 | 2 | 103.2 | 3.3 | 43.7 | 10.8 |
| 1 4 −1 | 2.1848 | 41.29 | 2 | 165.0 | 8.3 | 39.5 | 8.7 |
| 2 −3 3 | 2.1790 | 41.40 | 2 | 32.6 | 0.3 | 31.4 | 5.5 |
| 1 4 0 | 2.1752 | 41.48 | 2 | 42.0 | 0.5 | 67.6 | 25.2 |
| 3 0 −1 | 2.1588 | 41.81 | 2 | 53.0 | 0.8 | 32.5 | 5.7 |
| 1 −4 3 | 2.1494 | 42.00 | 2 | 74.4 | 1.6 | 58.6 | 18.5 |
| 3 0 1 | 2.1453 | 42.09 | 2 | 81.0 | 1.9 | 98.0 | 51.7 |
| 2 3 0 | 2.1442 | 42.11 | 2 | 39.4 | 0.5 | 39.9 | 8.5 |
| 2 3 −1 | 2.1438 | 42.12 | 2 | 169.4 | 8.3 | 109.3 | 64.1 |
| 2 −4 1 | 2.1398 | 42.20 | 2 | 64.1 | 1.2 | 116.5 | 72.6 |
| 2 −4 0 | 2.1373 | 42.25 | 2 | 27.7 | 0.2 | 48.9 | 12.8 |
| 0 4 2 | 2.1337 | 42.33 | 2 | 155.4 | 6.9 | 102.3 | 55.7 |
| 2 0 −4 | 2.1335 | 42.33 | 2 | 75.6 | 1.6 | 60.9 | 19.7 |
| −1 4 2 | 2.1259 | 42.49 | 2 | 42.7 | 0.5 | 48.5 | 12.5 |
| 0 2 −5 | 2.1196 | 42.62 | 2 | 43.2 | 0.5 | 72.4 | 27.5 |
| 1 −1 5 | 2.1161 | 42.70 | 2 | 69.0 | 1.3 | 41.5 | 9.0 |
| 1 4 −2 | 2.1129 | 42.76 | 2 | 34.8 | 0.3 | 62.1 | 20.1 |
| 1 0 −5 | 2.1060 | 42.91 | 2 | 19.3 | 0.1 | 48.3 | 12.1 |
| 1 2 4 | 2.0976 | 43.09 | 2 | 63.1 | 1.1 | 49.5 | 12.6 |
| 1 3 3 | 2.0876 | 43.31 | 2 | 44.8 | 0.5 | 34.3 | 6.0 |
| −2 1 4 | 2.0875 | 43.31 | 2 | 181.4 | 9.0 | 78.9 | 31.8 |
| 1 0 5 | 2.0852 | 43.36 | 2 | 165.9 | 7.5 | 80.2 | 32.8 |
| 1 3 −4 | 2.0707 | 43.68 | 2 | 55.0 | 0.8 | 34.0 | 5.8 |
| 3 −1 2 | 2.0697 | 43.70 | 2 | 50.6 | 0.7 | 50.0 | 12.6 |
| 2 3 −2 | 2.0670 | 43.76 | 2 | 182.6 | 8.9 | 89.4 | 40.2 |
| 2 −4 2 | 2.0661 | 43.78 | 2 | 87.0 | 2.0 | 42.5 | 9.1 |
| 1 −2 5 | 2.0514 | 44.11 | 2 | 238.7 | 14.9 | 87.0 | 37.5 |
| 3 1 −1 | 2.0495 | 44.15 | 2 | 152.7 | 6.1 | 3.1 | 0.0 |
| −1 1 5 | 2.0294 | 44.61 | 2 | 151.1 | 5.8 | 42.1 | 8.6 |
| 3 0 2 | 2.0278 | 44.65 | 2 | 27.8 | 0.2 | 35.2 | 6.0 |
| 3 1 1 | 2.0179 | 44.88 | 2 | 187.6 | 8.9 | 33.4 | 5.4 |
| 2 2 3 | 2.0178 | 44.88 | 2 | 98.3 | 2.4 | 42.6 | 8.7 |
| 1 2 −5 | 1.9854 | 45.66 | 2 | 144.2 | 5.0 | 49.8 | 11.6 |
| 1 4 −3 | 1.9808 | 45.77 | 2 | 163.5 | 6.4 | 51.2 | 12.2 |
| 1 1 5 | 1.9702 | 46.03 | 2 | 98.9 | 2.3 | 75.4 | 26.1 |
| 3 −3 1 | 1.9682 | 46.08 | 2 | 170.3 | 6.9 | 39.3 | 7.1 |
| −3 2 2 | 1.9670 | 46.11 | 2 | 185.1 | 8.1 | 67.3 | 20.8 |
| 0 4 −4 | 1.9601 | 46.28 | 2 | 209.6 | 10.3 | 58.2 | 15.4 |
| 2 −3 4 | 1.9551 | 46.41 | 2 | 160.4 | 6.0 | 53.2 | 12.8 |
| 0 5 0 | 1.9535 | 46.45 | 2 | 158.2 | 5.8 | 6.7 | 0.2 |
| 2 2 −4 | 1.9500 | 46.53 | 2 | 86.5 | 1.7 | 62.8 | 17.8 |
| 0 3 −5 | 1.9500 | 46.54 | 2 | 86.4 | 1.7 | 78.8 | 28.0 |
| 2 3 −3 | 1.9357 | 46.90 | 2 | 17.8 | 0.1 | 35.7 | 5.7 |
| 0 4 3 | 1.9239 | 47.21 | 2 | 114.5 | 2.9 | 36.6 | 5.9 |
| 3 −1 3 | 1.9127 | 47.50 | 2 | 173.0 | 6.6 | 7.6 | 0.2 |
| −3 1 3 | 1.8911 | 48.07 | 2 | 58.3 | 0.7 | 38.9 | 6.5 |
| 0 5 1 | 1.8823 | 48.31 | 2 | 97.4 | 2.0 | 41.8 | 7.4 |
| 0 0 6 | 1.8421 | 49.44 | 2 | 180.1 | 6.6 | 45.7 | 8.5 |
| 2 4 −1 | 1.8293 | 49.81 | 2 | 120.0 | 2.9 | 51.6 | 10.7 |
| 2 −2 5 | 1.8292 | 49.81 | 2 | 106.3 | 2.2 | 40.8 | 6.7 |
| 2 4 0 | 1.8222 | 50.01 | 2 | 202.1 | 8.0 | 54.5 | 11.9 |
| 2 0 5 | 1.8212 | 50.04 | 2 | 137.6 | 3.7 | 64.0 | 16.3 |
| 1 5 −1 | 1.8061 | 50.49 | 2 | 77.2 | 1.1 | 40.0 | 6.3 |
| 2 4 −2 | 1.7877 | 51.05 | 2 | 140.1 | 3.7 | 62.3 | 15.0 |
| −2 4 3 | 1.7714 | 51.55 | 2 | 210.1 | 8.1 | 63.9 | 15.5 |
| 0 5 2 | 1.7711 | 51.56 | 2 | 231.4 | 9.8 | 115.2 | 50.4 |
| 0 1 6 | 1.7690 | 51.63 | 2 | 147.6 | 4.0 | 40.1 | 6.1 |
| 3 2 2 | 1.7526 | 52.15 | 2 | 100.4 | 1.8 | 42.3 | 6.7 |
| 2 −3 5 | 1.7435 | 52.44 | 2 | 110.0 | 2.1 | 43.7 | 7.0 |
| 3 −4 2 | 1.7407 | 52.53 | 2 | 81.5 | 1.2 | 51.4 | 9.7 |
| −3 4 1 | 1.7403 | 52.54 | 2 | 202.9 | 7.3 | 62.9 | 14.6 |
| 3 0 −4 | 1.7322 | 52.81 | 2 | 69.3 | 0.8 | 46.1 | 7.7 |
| 3 2 −3 | 1.7259 | 53.02 | 2 | 62.1 | 0.7 | 59.2 | 12.7 |
| −2 2 5 | 1.7205 | 53.19 | 2 | 128.1 | 2.8 | 61.9 | 13.8 |
| 0 3 −6 | 1.7005 | 53.87 | 2 | 99.1 | 1.6 | 50.3 | 9.0 |
| 4 −1 0 | 1.6684 | 54.99 | 2 | 197.1 | 6.2 | 92.9 | 29.5 |
| 0 2 6 | 1.6543 | 55.50 | 2 | 86.1 | 1.2 | 39.9 | 5.4 |
| 4 −1 1 | 1.6511 | 55.62 | 2 | 116.2 | 2.1 | 41.3 | 5.7 |
| 4 0 0 | 1.6455 | 55.82 | 2 | 133.9 | 2.8 | 44.6 | 6.6 |
| 0 5 3 | 1.6402 | 56.02 | 2 | 122.8 | 2.3 | 53.2 | 9.4 |
| 3 1 4 | 1.6230 | 56.67 | 2 | 28.8 | 0.1 | 52.6 | 9.0 |
| 0 4 −6 | 1.5717 | 58.69 | 2 | 134.0 | 2.5 | 46.0 | 6.5 |
| −3 4 3 | 1.5576 | 59.28 | 2 | 108.5 | 1.6 | 42.3 | 5.4 |
| 0 1 7 | 1.5279 | 60.55 | 2 | 114.4 | 1.7 | 50.1 | 7.4 |
| 3 −3 5 | 1.5228 | 60.77 | 2 | 210.0 | 5.6 | 76.7 | 17.2 |
| 3 2 4 | 1.5143 | 61.15 | 2 | 104.5 | 1.4 | 45.0 | 5.9 |
| 3 −2 6 | 1.4244 | 65.47 | 2 | 91.1 | 0.9 | 49.7 | 6.5 |
| 0 6 −5 | 1.4003 | 66.75 | 2 | 90.0 | 0.8 | 57.3 | 8.4 |
| 1 2 7 | 1.3960 | 66.98 | 2 | 145.1 | 2.2 | 58.7 | 8.8 |
| 3 3 4 | 1.3955 | 67.01 | 2 | 115.2 | 1.4 | 65.5 | 10.9 |
| 3 −3 6 | 1.3929 | 67.15 | 2 | 100.5 | 1.0 | 71.5 | 13.0 |
| 1 −7 3 | 1.3797 | 67.88 | 2 | 193.8 | 3.7 | 65.1 | 10.6 |
| 0 7 −3 | 1.3648 | 68.72 | 2 | 61.0 | 0.4 | 94.6 | 22.0 |
| 4 −5 2 | 1.3597 | 69.02 | 2 | 6.6 | 0.0 | 54.8 | 7.4 |
| 3 4 3 | 1.3562 | 69.22 | 2 | 145.4 | 2.0 | 64.9 | 10.2 |
| −4 4 3 | 1.3462 | 69.81 | 2 | 43.4 | 0.2 | 66.2 | 10.6 |

### Limits

As a test, six supercells were drawn from the harmonic phonons' own distribution of displacements, with zero-point motion. This is the rms force that the harmonic constants miss in them, as a share of the whole, at the first of 100, 300 and 600 K where it passes 40%. The test's supercell is smaller than the phonons', and has harmonic constants of its own. A large share need not shift an element's mean frequency much.

| T (K) | All atoms of F2 | F | V | Sb | Ce |
| --- | --- | --- | --- | --- | --- |
| 600 | 49% | 52% | 49% | 36% | 49% |

Texture, absorption, anomalous scattering and diffuse scattering are left out. Each ordering is periodic, so lines that come only from its order would be weaker, broader or absent in a disordered sample. The neutron pattern is the nuclei's alone, with no magnetic lines. In F2 49% of the rms force at 600 K isn't harmonic, so its values at that temperature and above are rough. No separate long-range electric term is added to the phonons, so the splitting of longitudinal from transverse optical modes is missing at Γ and rough near it.

DFT did not finish relaxing F2, so its peaks' angles, and their shifts in the learned potential's cell, are for a cell that isn't at DFT's minimum.

## Local structure and the atoms' vibrations of polymorph F2

The phonons here are calculated in the learned interatomic potential that was used for the structure search.

Total scattering and X-ray absorption fine structure see distances between atoms, blurred by vibration. Neighbours tend to move together, so the blur is less than their separate motions would give. For two atoms joined by the unit vector d, the mean square relative displacement is σ² = d·U₁·d + d·U₂·d − 2⟨(d·u₁)(d·u₂)⟩, where U is an atom's own mean square displacement and the last term is summed over all the phonons with their phases.

Polymorph F2's values are those of ordering F2-1 (P-1, 50 atoms) alone. It stands for 100% of the weight at 300 K, which is its own and that of any other orderings that weren't calculated and are assigned to it. It is periodic, so disorder among the sites isn't included.

### Polymorph F2

The phonons are the learned potential's, from a supercell of 3250 atoms and a mesh of 10×6×6 wave vectors. Distances are those of its static structure, with no thermal expansion.

#### Near contacts

Each row is a set of contacts that symmetry makes equal, in the first shell of its two elements. Two elements are listed if their shortest distance is within 1.25 times the larger of their nearest-neighbour distances. A shell ends at the widest gap in their distances that begins within 1.35 times the shortest. σ² is in Å². The last column is the share of the two atoms' separate motion at 300 K that their moving together removes.

| Pair | Length (Å) | In the primitive cell | σ² at 20 K | σ² at 100 K | σ² at 200 K | σ² at 300 K | σ² at 450 K | σ² at 600 K | Correlation |
| --- | --- | --- | --- | --- | --- | --- | --- | --- | --- |
| V–F | 1.666 | 2 | 0.0014 | 0.0014 | 0.0015 | 0.0015 | 0.0017 | 0.0019 | 93% |
| V–F | 1.688 | 2 | 0.0015 | 0.0015 | 0.0015 | 0.0016 | 0.0018 | 0.0021 | 91% |
| V–F | 1.720 | 2 | 0.0016 | 0.0016 | 0.0016 | 0.0017 | 0.0020 | 0.0023 | 94% |
| V–F | 1.734 | 2 | 0.0017 | 0.0017 | 0.0017 | 0.0018 | 0.0021 | 0.0025 | 94% |
| V–F | 1.807 | 2 | 0.0020 | 0.0020 | 0.0021 | 0.0023 | 0.0028 | 0.0034 | 90% |
| V–F | 1.819 | 2 | 0.0022 | 0.0022 | 0.0023 | 0.0027 | 0.0033 | 0.0041 | 85% |
| V–F | 1.826 | 2 | 0.0021 | 0.0021 | 0.0022 | 0.0025 | 0.0030 | 0.0037 | 87% |
| V–F | 1.826 | 2 | 0.0021 | 0.0021 | 0.0022 | 0.0024 | 0.0029 | 0.0036 | 87% |
| V–F | 1.845 | 2 | 0.0022 | 0.0022 | 0.0024 | 0.0027 | 0.0034 | 0.0042 | 90% |
| V–F | 1.853 | 2 | 0.0022 | 0.0023 | 0.0024 | 0.0028 | 0.0035 | 0.0043 | 90% |
| V–F | 1.871 | 2 | 0.0023 | 0.0023 | 0.0025 | 0.0029 | 0.0037 | 0.0046 | 82% |
| V–F | 1.876 | 2 | 0.0024 | 0.0024 | 0.0026 | 0.0030 | 0.0038 | 0.0048 | 89% |
| V–F | 1.886 | 2 | 0.0024 | 0.0024 | 0.0026 | 0.0030 | 0.0039 | 0.0048 | 89% |
| V–F | 1.912 | 2 | 0.0024 | 0.0025 | 0.0028 | 0.0032 | 0.0041 | 0.0052 | 83% |
| V–F | 1.927 | 2 | 0.0025 | 0.0025 | 0.0028 | 0.0033 | 0.0043 | 0.0054 | 82% |
| V–F | 2.033 | 2 | 0.0032 | 0.0037 | 0.0048 | 0.0063 | 0.0087 | 0.0112 | 67% |
| V–F | 2.043 | 2 | 0.0031 | 0.0033 | 0.0042 | 0.0053 | 0.0073 | 0.0093 | 69% |
| V–F | 2.088 | 2 | 0.0033 | 0.0036 | 0.0047 | 0.0061 | 0.0084 | 0.0108 | 75% |
| Sb–F | 1.837 | 2 | 0.0014 | 0.0014 | 0.0015 | 0.0015 | 0.0018 | 0.0021 | 96% |
| Sb–F | 1.844 | 2 | 0.0015 | 0.0015 | 0.0015 | 0.0016 | 0.0018 | 0.0021 | 94% |
| Sb–F | 1.845 | 2 | 0.0015 | 0.0015 | 0.0015 | 0.0016 | 0.0018 | 0.0022 | 96% |
| Sb–F | 1.907 | 2 | 0.0017 | 0.0018 | 0.0018 | 0.0020 | 0.0025 | 0.0030 | 90% |
| Sb–F | 1.932 | 2 | 0.0019 | 0.0019 | 0.0020 | 0.0023 | 0.0028 | 0.0035 | 90% |
| Sb–F | 1.933 | 2 | 0.0019 | 0.0019 | 0.0020 | 0.0023 | 0.0029 | 0.0036 | 91% |
| Ce–F | 2.348 | 2 | 0.0032 | 0.0035 | 0.0047 | 0.0061 | 0.0086 | 0.0112 | 75% |
| Ce–F | 2.408 | 2 | 0.0037 | 0.0042 | 0.0058 | 0.0078 | 0.0111 | 0.0145 | 65% |
| Ce–F | 2.410 | 2 | 0.0030 | 0.0036 | 0.0050 | 0.0067 | 0.0095 | 0.0124 | 61% |
| Ce–F | 2.414 | 2 | 0.0030 | 0.0037 | 0.0052 | 0.0070 | 0.0099 | 0.0128 | 63% |
| Ce–F | 2.437 | 2 | 0.0037 | 0.0044 | 0.0062 | 0.0085 | 0.0121 | 0.0158 | 65% |
| Ce–F | 2.454 | 2 | 0.0036 | 0.0045 | 0.0066 | 0.0090 | 0.0129 | 0.0169 | 61% |
| Ce–F | 2.505 | 2 | 0.0035 | 0.0045 | 0.0068 | 0.0094 | 0.0136 | 0.0178 | 50% |
| Ce–F | 2.544 | 2 | 0.0035 | 0.0047 | 0.0072 | 0.0099 | 0.0143 | 0.0188 | 57% |
| Ce–F | 2.557 | 2 | 0.0040 | 0.0052 | 0.0080 | 0.0111 | 0.0161 | 0.0212 | 52% |
| Ce–F | 3.115 | 2 | 0.0088 | 0.0197 | 0.0365 | 0.0538 | 0.0800 | 0.1064 | 1% |

Where a shell is narrow, a measurement sees its thermal σ² and the static variance of its lengths added together. By kind, and split at any gap of over 0.2 Å, these are:

| Pair | Contacts in the primitive cell | Mean length (Å) | Static variance (Å²) | Thermal σ² at 20 K (Å²) | At 300 K | Range of lengths (Å) | Range of σ² at 300 K |
| --- | --- | --- | --- | --- | --- | --- | --- |
| V–F | 36 | 1.857 | 0.0130 | 0.0023 | 0.0031 | 1.666 to 2.088 | 0.0015 to 0.0063 |
| Sb–F | 12 | 1.883 | 0.0018 | 0.0016 | 0.0019 | 1.837 to 1.933 | 0.0015 to 0.0023 |
| Ce–F from 2.35 Å | 18 | 2.453 | 0.0043 | 0.0035 | 0.0084 | 2.348 to 2.557 | 0.0061 to 0.0111 |
| Ce–F from 3.12 Å | 2 | 3.115 | 0.0000 | 0.0088 | 0.0538 | 3.115 to 3.115 | 0.0538 to 0.0538 |

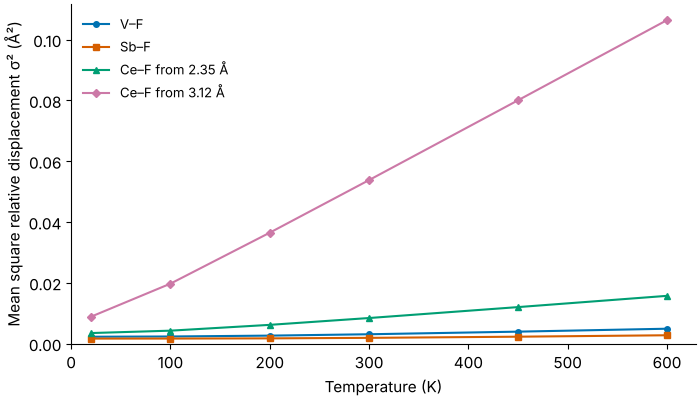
The mean σ² of each kind of near contact in F2. A stiff bond has a small value that rises slowly.

#### Pair distribution

Every pair within 13.5 Å adds a Gaussian of variance σ² at its distance. With ρᵢⱼ(r) the pairs of two elements per Å and per atom, each counted from both of its atoms, ρ the atoms per Å³ and w an element's weight, G(r) = Σ wᵢ·wⱼ·ρᵢⱼ(r)/(⟨w⟩²·r) − 4πr·ρ. Here ρ = 1/14.467. For X-rays w is taken as the atomic number, and for neutrons it is the natural element's scattering length in pymatgen's table. That length is negative for V, whose pairs with the other elements give negative peaks. At 300 K, in 1/Å²:

| r (Å) | X-rays | neutrons |
| --- | --- | --- |
| 1.20 | −1.04 | −1.04 |
| 1.30 | −1.13 | −1.13 |
| 1.40 | −1.22 | −1.22 |
| 1.50 | −1.30 | −1.30 |
| 1.60 | −1.21 | −1.41 |
| 1.70 | 0.15 | −1.62 |
| 1.80 | 2.65 | −0.72 |
| 1.90 | 3.68 | −0.06 |
| 2.00 | −0.31 | −1.43 |
| 2.10 | −1.32 | −1.86 |
| 2.20 | −1.62 | −1.80 |
| 2.30 | −0.66 | −1.01 |
| 2.40 | 1.13 | 1.16 |
| 2.50 | 1.54 | 3.90 |
| 2.60 | 0.91 | 5.46 |
| 2.70 | −0.09 | 4.42 |
| 2.80 | −0.96 | 2.28 |
| 2.90 | −1.50 | 0.65 |
| 3.00 | −1.82 | −0.37 |
| 3.10 | −1.97 | −1.00 |
| 3.20 | −1.97 | −1.37 |
| 3.30 | −1.84 | −1.49 |
| 3.40 | −1.62 | −1.20 |
| 3.50 | −1.40 | −1.14 |
| 3.60 | −0.86 | −0.93 |
| 3.70 | −0.04 | −0.37 |
| 3.80 | 1.19 | −0.56 |
| 3.90 | 1.21 | −1.08 |
| 4.00 | 0.75 | −1.34 |
| 4.10 | 1.40 | −1.28 |
| 4.20 | 3.06 | −0.88 |
| 4.30 | 2.80 | −0.25 |
| 4.40 | 1.17 | 0.32 |
| 4.50 | 0.28 | 0.69 |
| 4.60 | 0.28 | 0.87 |
| 4.70 | 0.37 | 0.89 |
| 4.80 | 0.03 | 0.83 |
| 4.90 | −0.49 | 0.81 |
| 5.00 | −0.65 | 0.91 |
| 5.10 | −0.51 | 1.03 |
| 5.20 | −0.37 | 0.99 |
| 5.30 | −0.47 | 0.70 |
| 5.40 | −0.77 | 0.25 |
| 5.50 | −0.85 | −0.16 |
| 5.60 | −0.87 | −0.48 |
| 5.70 | −0.88 | −0.67 |
| 5.80 | −0.74 | −0.66 |
| 5.90 | −0.55 | −0.58 |
| 6.00 | −0.39 | −0.53 |
| 6.10 | −0.43 | −0.64 |
| 6.20 | −0.68 | −0.93 |
| 6.30 | −0.52 | −1.03 |
| 6.40 | −0.16 | −0.79 |
| 6.50 | 0.22 | −0.37 |
| 6.60 | 1.17 | 0.08 |
| 6.70 | 1.79 | 0.48 |
| 6.80 | 1.46 | 0.76 |
| 6.90 | 0.78 | 0.88 |
| 7.00 | 0.00 | 0.84 |
| 7.10 | −0.44 | 0.79 |
| 7.20 | −0.51 | 0.76 |
| 7.30 | −0.23 | 0.65 |
| 7.40 | 0.22 | 0.47 |
| 7.50 | 0.56 | 0.21 |
| 7.60 | 0.67 | −0.11 |
| 7.70 | 0.35 | −0.41 |
| 7.80 | 0.19 | −0.56 |
| 7.90 | 0.39 | −0.54 |
| 8.00 | 0.18 | −0.53 |

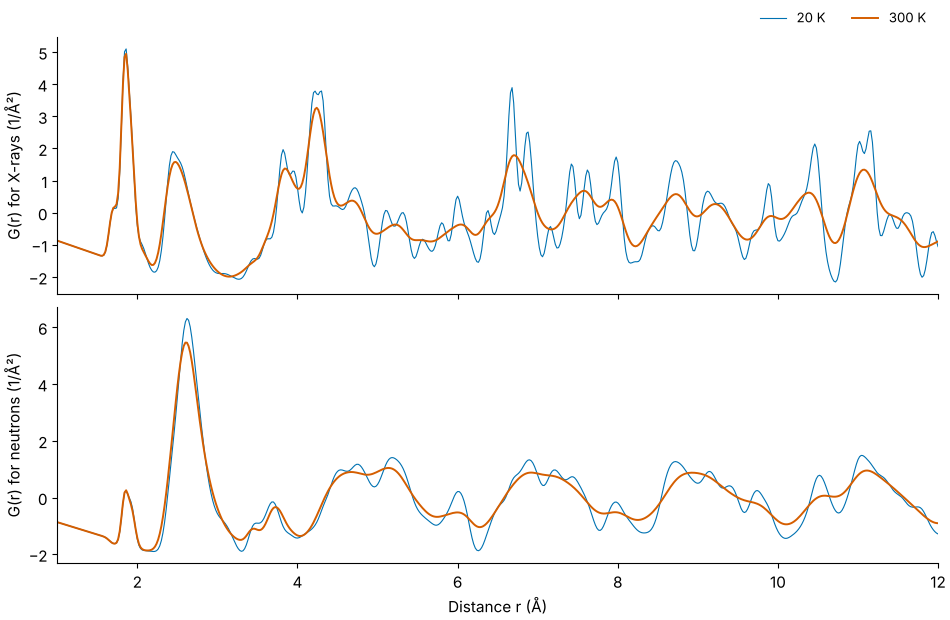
The reduced pair distribution function of F2 at 20 and 300 K, weighted for X-rays and for neutrons. The peaks' widths come from harmonic vibration alone, with no instrument's blur.

#### Kinetic energies and isotopes

An atom's kinetic energy K is half of its share of every mode's energy, and its mean force constant is its mass times its mean square angular frequency. K exceeds the classical 3kT/2 by an amount that, when hot, goes as the force constant over the mass, so among one element's sites the stiffest draws the heavy isotopes most. Modes too soft to count elsewhere are given their classical energy here. For a nominal isotope one unit heavier than the element's mean mass m, whether or not it has one, ln β = (K/kT − 3/2)/(m + 1), to first order in the mass. For the first site below at 300 K that is (50.599/25.852 − 1.5)/(19.00 + 1) = 22.87×10⁻³. Between two phases at equilibrium the difference of their 1000 ln β is the vibrational part of the fractionation, per thousand. In the heaviest elements the nucleus's size matters more.

| Element | Atoms | Nearest neighbour (Å) | K at 20 K (meV) | K at 300 K | K at 600 K | Force constant (N/m) | 1000 ln β at 300 K | At 600 K |
| --- | --- | --- | --- | --- | --- | --- | --- | --- |
| F | 2 | 1.837 | 32.518 | 50.599 | 84.091 | 205 | 22.87 | 6.32 |
| F | 2 | 1.844 | 30.054 | 49.791 | 83.655 | 191 | 21.30 | 5.90 |
| F | 2 | 1.826 | 27.920 | 47.327 | 82.155 | 142 | 16.54 | 4.45 |
| F | 2 | 1.826 | 27.923 | 47.367 | 82.177 | 143 | 16.61 | 4.47 |
| F | 2 | 1.871 | 30.741 | 48.440 | 82.720 | 160 | 18.69 | 4.99 |
| F | 2 | 1.886 | 28.100 | 46.880 | 81.844 | 132 | 15.67 | 4.15 |
| F | 2 | 1.907 | 30.270 | 48.414 | 82.735 | 160 | 18.64 | 5.01 |
| F | 2 | 1.819 | 29.026 | 47.422 | 82.168 | 142 | 16.72 | 4.46 |
| F | 2 | 1.807 | 29.507 | 47.844 | 82.429 | 151 | 17.54 | 4.71 |
| F | 2 | 1.845 | 29.520 | 47.589 | 82.246 | 145 | 17.04 | 4.54 |
| F | 2 | 1.853 | 27.669 | 46.729 | 81.780 | 130 | 15.38 | 4.09 |
| F | 2 | 1.666 | 29.037 | 50.526 | 84.318 | 216 | 22.72 | 6.54 |
| F | 2 | 1.688 | 30.900 | 50.577 | 84.237 | 212 | 22.82 | 6.46 |
| F | 2 | 1.933 | 31.996 | 48.947 | 82.988 | 168 | 19.67 | 5.25 |
| F | 2 | 1.845 | 31.514 | 50.149 | 83.826 | 196 | 21.99 | 6.06 |
| F | 2 | 1.876 | 28.245 | 46.908 | 81.856 | 132 | 15.73 | 4.16 |
| F | 2 | 1.932 | 32.124 | 49.163 | 83.115 | 172 | 20.09 | 5.38 |
| F | 2 | 1.734 | 29.564 | 49.066 | 83.238 | 178 | 19.90 | 5.50 |
| F | 2 | 1.720 | 29.131 | 49.363 | 83.460 | 186 | 20.47 | 5.71 |
| F | 2 | 1.912 | 32.750 | 49.155 | 83.090 | 171 | 20.07 | 5.35 |
| V | 2 | 1.720 | 34.345 | 51.420 | 84.526 | 585 | 9.41 | 2.60 |
| V | 2 | 1.666 | 35.542 | 52.126 | 84.939 | 621 | 9.94 | 2.75 |
| V | 2 | 1.688 | 35.058 | 51.697 | 84.679 | 598 | 9.62 | 2.65 |
| Sb | 2 | 1.837 | 23.672 | 46.621 | 81.862 | 862 | 2.47 | 0.68 |
| Ce | 2 | 2.348 | 12.521 | 40.500 | 78.435 | 197 | 0.47 | 0.12 |

### Limits

As a test, six supercells were drawn from the harmonic phonons' own distribution of displacements, with zero-point motion. This is the rms force that the harmonic constants miss in them, as a share of the whole, at the first of 100, 300 and 600 K where it passes 40%. The test's supercell is smaller than the phonons', and has harmonic constants of its own. A large share need not shift an element's mean frequency much.

| T (K) | All atoms of F2 | F | V | Sb | Ce |
| --- | --- | --- | --- | --- | --- |
| 600 | 49% | 52% | 49% | 36% | 49% |

The motion is harmonic, so the peaks are symmetric. These values have no error bar of their own. The potential has no spins, so magnetic order, its heat capacity and its coupling to the lattice are left out. In F2 49% of the rms force at 600 K isn't harmonic, so its values at that temperature and above are rough. No separate long-range electric term is added to the phonons, so the splitting of longitudinal from transverse optical modes is missing at Γ and rough near it.

## Optical properties of CeV3SbF20 in polymorph F2

Values are for ordering F2-1 (P-1) alone. It stands for 100% of this polymorph's weight at 300 K, which includes any orderings that have no DFT of their own.

#### Set-up

The cell has 50 atoms, and these vectors in Å, which fix the axes x, y and z and all fractional coordinates: a₁ = (6.6148, -0.0259, 0.0015); a₂ = (1.5475, 9.7374, -0.0475); a₃ = (0.0029, 1.4023, 11.0250). The ground state is that of r²SCAN+rVV10 in VASP, at 600 eV on a 3×2×2 mesh, with 412 valence electrons. A Hubbard U − J of 3.7 eV on the d shell of V and 3.5 eV on the f shell of Ce is added, as calculated in VASP for this composition (for V chosen within the range tried to match HSE06's gap; for Ce chosen within the range tried to match HSE06's moment), and the structure is kept as it was relaxed, without a U and with the relaxation's own spins. The spins are in the lowest collinear order that was found for a cell of 50 atoms, with opposed sublattices.

```
       N       E                     dE             d eps       ncg     rms          rms(c)
DAV:   1    -0.463651371516E+03   -0.46365E+03   -0.86308E-03 13900   0.461E-01    0.418E-02
DAV:   2    -0.463651456213E+03   -0.84697E-04   -0.10524E-03 11900   0.183E-01    0.361E-02
DAV:   3    -0.463651467871E+03   -0.11658E-04   -0.94889E-05  7490   0.863E-02    0.321E-02
DAV:   4    -0.463651491602E+03   -0.23732E-04   -0.32014E-05  6740   0.859E-02    0.182E-02
DAV:   5    -0.463651507932E+03   -0.16329E-04   -0.21532E-05  6610   0.621E-02
   1 F= -.46365151E+03 E0= -.46365151E+03  d E =-.193684E-13  mag=     0.0000
```

Its density was then held while many empty bands were found on other meshes. ε₂ is the sum of the squared dipoles of all the vertical transitions at each energy, broadened by Gaussians of 0.1 eV, since tetrahedra need too much memory in so large a cell. This treats electrons and holes as independent, so it has no excitons, no local fields and no transitions that need a phonon. These are the optical run's main settings.

```
ENCUT = 600
NBANDS = 411
ISMEAR = 0
SIGMA = 0.1
ISPIN = 2
LDAU = True
LDAUL = -1 2 -1 3
LDAUU = 0.0 3.7 0.0 3.5
METAGGA = R2SCAN
LUSE_VDW = True
BPARAM = 11.95
CPARAM = 0.0093
ICHARG = 11
LOPTICS = True
OMEGAMAX = 120
NEDOS = 12001
CSHIFT = 1e-06
```

#### Convergence

On the 3×1×1 mesh VASP's real part begins with the static tensor:

```
  frequency dependent      REAL DIELECTRIC FUNCTION (independent particle, no local field effects) density-density
     E(ev)        X           Y           Z
    0.000000    2.398261    2.410827    2.497896
```

On the 4×2×2 mesh VASP's real part begins with the static tensor:

```
  frequency dependent      REAL DIELECTRIC FUNCTION (independent particle, no local field effects) density-density
     E(ev)        X           Y           Z
    0.000000    2.398393    2.404145    2.487938
```

| Mesh | Distinct points | Bands | Complete to (eV) | Least direct gap (eV) | ε₁(0) along x | Along y | Along z | Mean |
| --- | --- | --- | --- | --- | --- | --- | --- | --- |
| 3×1×1 | 2 | 420 | 25.82 | 1.347 | 2.398 | 2.411 | 2.498 | 2.436 |
| 4×2×2 | 12 | 420 | 25.48 | 1.347 | 2.398 | 2.404 | 2.488 | 2.430 |

A run is complete up to its top band's lowest level, measured from the valence top. VASP rounds the number of bands up to suit its processors, so two meshes can have unlike numbers. The finer mesh is the one used from here on. As a check, the static limit was also summed directly from the dipoles at the mesh's points, as ε = 1 + (8π e²/V) Σ w r²/ΔE, where r² is the squared dipole as a mean over x, y and z, with e² = 14.400 eV Å, V = 711.02 Å³ and w each point's weight with its spins. That gives 2.430, against 2.430 from VASP. Up to 23 eV, where both runs are complete, this sum is 2.262 on the coarser mesh and 2.256 on the finer. The table shows how this sum and the oscillator strengths build up with the transitions' energy.

| Up to (eV) | ε₁(0) so far | Electrons' worth of strength |
| --- | --- | --- |
| 2 | 1.013 | 0.02 |
| 3 | 1.015 | 0.02 |
| 4 | 1.020 | 0.05 |
| 5 | 1.046 | 0.35 |
| 6 | 1.196 | 2.69 |
| 7 | 1.352 | 6.07 |
| 8 | 1.495 | 10.23 |
| 9 | 1.650 | 15.99 |
| 10 | 1.762 | 21.15 |
| 12 | 1.894 | 29.37 |
| 14 | 2.002 | 38.67 |
| 16 | 2.060 | 45.38 |
| 18 | 2.111 | 53.00 |
| 20 | 2.167 | 63.38 |
| 22 | 2.223 | 76.07 |
| 24 | 2.298 | 96.85 |
| 26 | 2.348 | 112.71 |
| 28 | 2.381 | 125.00 |
| 30 | 2.398 | 132.51 |
| all | 2.430 | 162.62 |

A complete set of bands would give about the cell's 412 electrons, so 249 are missing, all in transitions above 25.48 eV. One electron's strength at the energy ΔE adds (4π e² ħ²/mV)/ΔE² = 1.94 eV²/ΔE² to the static permittivity. So the permittivity here is too low, by at most 249 × 1.94/25.48² = 0.74, and by less as far as those transitions lie higher.

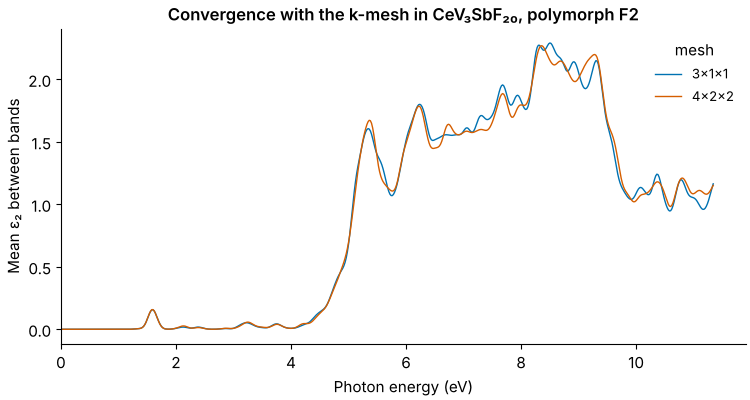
The mean ε₂ of transitions between bands on each k-mesh, as calculated, with no shift and no further smoothing.

#### The gap

The band edges were sought on the finer mesh and in a further run at the held density, at Γ and at the points where the band edges lay without a U. These are VASP's levels in eV round the gap, where the edges and the least direct gap lie. The two spins have the same levels, so either stands for both.

```
 spin component 1
 k-point     1 :       0.0000    0.0000    0.0000
  band No.  band energies     occupation
    205      -1.0459      1.00000
    206       0.6258      1.00000
    207       1.9728      0.00000
    208       2.1785      0.00000
 spin component 1
 k-point     2 :       0.5000    0.0000    0.0000
  band No.  band energies     occupation
    205      -1.1013      1.00000
    206       0.6153      1.00000
    207       1.9722      0.00000
    208       2.1767      0.00000
```

So r²SCAN+rVV10+U has the valence top at Γ and the conduction bottom at (0.5, 0, 0), and its gap is 1.9722 − 0.6258 = 1.346 eV. The least direct gap is 1.347 eV, at Γ.

A semilocal functional tends to make gaps too narrow, so the levels were calculated again in the hybrid HSE06, with no U. A gap needs fewer k-points than a spectrum does. It was run at 500 eV on a 2×2×1 mesh, with the points where the band edges lay without a U added at no weight where the mesh lacks them. r²SCAN+U was run first with the same settings and no rVV10, to give the starting orbitals and a gap to compare with.

```
 spin component 1
 k-point     1 :       0.0000    0.0000    0.0000
  band No.  band energies     occupation
    205      -1.0521      1.00000
    206       0.6146      1.00000
    207       1.9723      0.00000
    208       2.1770      0.00000
 spin component 1
 k-point     2 :       0.5000    0.0000    0.0000
  band No.  band energies     occupation
    205      -1.1082      1.00000
    206       0.6040      1.00000
    207       1.9716      0.00000
    208       2.1746      0.00000
```

Its gap is 1.9716 − 0.6146 = 1.357 eV, and its least direct gap among these few points 1.358 eV. The hybrid then took these settings and cycles.

```
ENCUT = 500
NBANDS = 232
ISPIN = 2
GGA = PE
LHFCALC = True
HFSCREEN = 0.20787
PRECFOCK = Fast
```

```
       N       E                     dE             d eps       ncg     rms          rms(c)
DAV:   1    -0.386748306165E+03   -0.38675E+03   -0.55032E+00  6576   0.181E+01    0.369E+00
DAV:   2    -0.386830099999E+03   -0.81794E-01   -0.74342E-01  7312   0.798E+00    0.237E+00
DAV:   3    -0.386838532740E+03   -0.84327E-02   -0.13007E-01  7360   0.330E+00    0.184E+00
DAV:   4    -0.386841469104E+03   -0.29364E-02   -0.36267E-02  6944   0.173E+00    0.135E+00
DAV:   5    -0.386841391796E+03    0.77308E-04   -0.93569E-03  5112   0.976E-01    0.105E+00
DAV:   6    -0.386840984837E+03    0.40696E-03   -0.18154E-03  2800   0.599E-01    0.786E-01
DAV:   7    -0.386840746901E+03    0.23794E-03   -0.11128E-03  2760   0.430E-01
   1 F= -.38684075E+03 E0= -.38684075E+03  d E =-.204255E-59  mag=    -0.0000
```

These are its levels at every point that was run, in spin 1.

```
 spin component 1
 k-point     1 :       0.0000    0.0000    0.0000
  band No.  band energies     occupation
    205      -1.3386      1.00000
    206       0.5918      1.00000
    207       2.0954      0.00000
    208       2.3292      0.00000
 k-point     2 :       0.5000    0.0000    0.0000
  band No.  band energies     occupation
    205      -1.3834      1.00000
    206       0.5804      1.00000
    207       2.0945      0.00000
    208       2.3369      0.00000
 k-point     3 :       0.0000    0.5000    0.0000
  band No.  band energies     occupation
    205      -1.3384      1.00000
    206       0.5918      1.00000
    207       2.0974      0.00000
    208       2.3299      0.00000
 k-point     4 :       0.5000    0.5000    0.0000
  band No.  band energies     occupation
    205      -1.3850      1.00000
    206       0.5803      1.00000
    207       2.0969      0.00000
    208       2.3380      0.00000
```

The valence top lies at Γ and the conduction bottom at (0.5, 0, 0), so the gap is 2.0945 − 0.5918 = 1.503 eV. Among these points the least direct gap is 1.504 eV, at Γ. At the same settings the hybrid thus changes the gap by +0.146 eV. Those settings, with no rVV10, a lower cutoff and fewer points, take the gap from r²SCAN+rVV10+U's 1.346 to 1.357 eV, which no error bar here covers. Against the gap of the spectrum's own bands, HSE06's lies 1.5027 − 1.3464 = 0.1563 eV higher. Moving all their empty levels up by that puts their least direct gap at 1.347 + 0.156 = 1.50 eV.

HSE06's gap in this composition was used in choosing U, so the two gaps aren't independent.

For an error bar both were run again on a 2×1×1 mesh. First r²SCAN+U, then HSE06:

```
 spin component 1
 k-point     1 :       0.0000    0.0000    0.0000
  band No.  band energies     occupation
    205      -1.0530      1.00000
    206       0.6145      1.00000
    207       1.9723      0.00000
    208       2.1776      0.00000
 spin component 1
 k-point     2 :       0.5000    0.0000    0.0000
  band No.  band energies     occupation
    205      -1.1079      1.00000
    206       0.6036      1.00000
    207       1.9717      0.00000
    208       2.1748      0.00000
```

```
 spin component 1
 k-point     1 :       0.0000    0.0000    0.0000
  band No.  band energies     occupation
    205      -1.3399      1.00000
    206       0.5925      1.00000
    207       2.0967      0.00000
    208       2.3306      0.00000
 spin component 1
 k-point     2 :       0.5000    0.0000    0.0000
  band No.  band energies     occupation
    205      -1.3842      1.00000
    206       0.5808      1.00000
    207       2.0959      0.00000
    208       2.3380      0.00000
```

Here the gaps are 1.9717 − 0.6145 = 1.357 eV and 2.0959 − 0.5925 = 1.503 eV, so the hybrid's change is +0.146 eV. HSE06's gaps on the two meshes differ by |1.5027 − 1.5034| = 0.0007 eV.

Heavy atoms' orbitals make up part of the band edges, so r²SCAN+U was also run with spinors and spin–orbit coupling, self-consistently on a 2×2×1 mesh with the points where the band edges lay without a U added, and with the spins along z. These are the edges without the coupling, and then with it, where each level holds one electron.

```
 spin component 1
 k-point     1 :       0.0000    0.0000    0.0000
  band No.  band energies     occupation
    205      -1.0522      1.00000
    206       0.6147      1.00000
    207       1.9722      0.00000
    208       2.1777      0.00000
 spin component 1
 k-point     2 :       0.5000    0.0000    0.0000
  band No.  band energies     occupation
    205      -1.1073      1.00000
    206       0.6039      1.00000
    207       1.9715      0.00000
    208       2.1753      0.00000
```

```
 k-point     1 :       0.0000    0.0000    0.0000
  band No.  band energies     occupation
    409      -1.0505      1.00000
    410      -1.0459      1.00000
    411       0.6300      1.00000
    412       0.6344      1.00000
    413       1.9690      0.00000
    414       1.9719      0.00000
    415       2.1723      0.00000
    416       2.1742      0.00000
 k-point     2 :       0.5000    0.0000    0.0000
  band No.  band energies     occupation
    409      -1.1053      1.00000
    410      -1.1030      1.00000
    411       0.6205      1.00000
    412       0.6248      1.00000
    413       1.9681      0.00000
    414       1.9711      0.00000
    415       2.1674      0.00000
    416       2.1747      0.00000
```

The gap goes from 1.9715 − 0.6147 = 1.357 eV to 1.9681 − 0.6344 = 1.334 eV, a change of -0.023 eV. Added to HSE06's gap, that gives 1.48 eV. The spectrum below leaves the coupling out.

#### Which transitions are allowed

A transition's oscillator strength along an axis is f = ΔE |r|² / (ħ²/2m), with r the dipole between its two states, read from VASP's file WAVEDER. It is added up over degenerate levels, for one spin. ħ²/2m is 3.810 eV Å². Here and below, physical constants are CODATA's. V1 is the highest filled band and C1 the lowest empty one. Here a transition counts as allowed if f reaches 0.05 along some axis, as forbidden if it stays under 0.001, and as weak in between. These are the lowest at the points of the further run, among those from at most the 11 highest filled bands to at most the 7 lowest empty ones, with r²SCAN+rVV10+U's own energies.

At Γ:

| ΔE (eV) | From | To | r² along x, y, z (Å²) | f along x | f along y | f along z | Kind |
| --- | --- | --- | --- | --- | --- | --- | --- |
| 1.347 | V1 (Ce f 98%) | C1 (V d 84% and F p 15%) | 0.0003, 0.0002, 0.0001 | 0.0001 | 0.0001 | 0.0000 | forbidden |
| 1.553 | V1 (Ce f 98%) | C2 (V d 82% and F p 16%) | 0.0137, 0.0016, 0.0007 | 0.0056 | 0.0006 | 0.0003 | weak |
| 1.614 | V1 (Ce f 98%) | C3 (V d 81% and F p 17%) | 0.0389, 0.0009, 0.0000 | 0.0165 | 0.0004 | 0.0000 | weak |
| 1.636 | V1 (Ce f 98%) | C4 (V d 82% and F p 16%) | 0.0015, 0.0052, 0.0062 | 0.0006 | 0.0022 | 0.0027 | weak |
| 1.945 | V1 (Ce f 98%) | C5 (V d 82% and F p 17%) | 0.0001, 0.0000, 0.0000 | 0.0000 | 0.0000 | 0.0000 | forbidden |
| 2.059 | V1 (Ce f 98%) | C6 (V d 83% and F p 16%) | 0.0017, 0.0000, 0.0000 | 0.0009 | 0.0000 | 0.0000 | forbidden |
| 2.135 | V1 (Ce f 98%) | C7 (V d 86% and F p 12%) | 0.0000, 0.0041, 0.0010 | 0.0000 | 0.0023 | 0.0006 | weak |
| 3.019 | V2 (V d 63% and F p 36%) | C1 (V d 84% and F p 15%) | 0.0001, 0.0000, 0.0001 | 0.0001 | 0.0000 | 0.0001 | forbidden |
| 3.074 | V3 (V d 65% and F p 35%) | C1 (V d 84% and F p 15%) | 0.0010, 0.0001, 0.0006 | 0.0008 | 0.0001 | 0.0005 | forbidden |
| 3.222 | V4 (V d 61% and F p 39%) | C1 (V d 84% and F p 15%) | 0.0020, 0.0005, 0.0072 | 0.0017 | 0.0004 | 0.0061 | weak |

At (0.5, 0, 0):

| ΔE (eV) | From | To | r² along x, y, z (Å²) | f along x | f along y | f along z | Kind |
| --- | --- | --- | --- | --- | --- | --- | --- |
| 1.357 | V1 (Ce f 98%) | C1 (V d 84% and F p 15%) | 0.0016, 0.0001, 0.0004 | 0.0006 | 0.0001 | 0.0001 | forbidden |
| 1.561 | V1 (Ce f 98%) | C2 (V d 82% and F p 16%) | 0.0007, 0.0115, 0.0107 | 0.0003 | 0.0047 | 0.0044 | weak |
| 1.583 | V1 (Ce f 98%) | C3 (V d 83% and F p 16%) | 0.0014, 0.0012, 0.0047 | 0.0006 | 0.0005 | 0.0019 | weak |
| 1.646 | V1 (Ce f 98%) | C4 (V d 82% and F p 16%) | 0.0149, 0.0002, 0.0002 | 0.0065 | 0.0001 | 0.0001 | weak |
| 1.956 | V1 (Ce f 98%) | C5 (V d 82% and F p 17%) | 0.0000, 0.0004, 0.0000 | 0.0000 | 0.0002 | 0.0000 | forbidden |
| 2.048 | V1 (Ce f 98%) | C6 (V d 84% and F p 15%) | 0.0004, 0.0028, 0.0001 | 0.0002 | 0.0015 | 0.0001 | weak |
| 2.155 | V1 (Ce f 98%) | C7 (V d 86% and F p 13%) | 0.0001, 0.0026, 0.0011 | 0.0001 | 0.0015 | 0.0006 | weak |
| 3.074 | V2 (V d 65% and F p 34%) | C1 (V d 84% and F p 15%) | 0.0007, 0.0003, 0.0006 | 0.0006 | 0.0002 | 0.0005 | forbidden |
| 3.097 | V3 (V d 65% and F p 34%) | C1 (V d 84% and F p 15%) | 0.0006, 0.0001, 0.0000 | 0.0005 | 0.0001 | 0.0000 | forbidden |
| 3.232 | V4 (V d 61% and F p 38%) | C1 (V d 84% and F p 15%) | 0.0013, 0.0006, 0.0066 | 0.0011 | 0.0005 | 0.0056 | weak |

The lowest transition, at Γ, goes from Ce f 98% to V d 84% and F p 15%. It is forbidden. None of the transitions listed is allowed.

#### The spectrum

These are rows of VASP's imaginary part, every 0.1 eV and then every 0.5, on the 4×2×2 mesh, from just under the gap, before any shift.

```
  frequency dependent IMAGINARY DIELECTRIC FUNCTION (independent particle, no local field effects) density-density
     E(ev)      X         Y         Z
    1.100000    0.000012    0.000002    0.000003
    1.200000    0.000705    0.000141    0.000199
    1.300000    0.005963    0.001138    0.001670
    1.400000    0.018227    0.004699    0.005695
    1.500000    0.143213    0.040518    0.047156
    1.600000    0.303001    0.081812    0.092999
    1.700000    0.120878    0.034385    0.034108
    1.800000    0.008874    0.002972    0.002405
    1.900000    0.001377    0.002172    0.000316
    2.000000    0.008280    0.011453    0.006888
    2.100000    0.009274    0.023907    0.040848
    2.200000    0.001684    0.015506    0.037544
    2.300000    0.000170    0.006807    0.020445
    2.400000    0.000280    0.009784    0.032306
    2.500000    0.000148    0.003704    0.013082
    2.600000    0.000030    0.000353    0.001072
    2.700000    0.000879    0.001276    0.000463
    2.800000    0.008500    0.005572    0.001738
    2.900000    0.012925    0.006571    0.002157
    3.000000    0.010310    0.004634    0.006686
    3.100000    0.023871    0.016151    0.031066
    3.200000    0.032075    0.023656    0.095663
    3.300000    0.023588    0.021551    0.104596
    3.400000    0.011193    0.017469    0.048860
    3.500000    0.011929    0.017481    0.022346
    3.600000    0.008730    0.010984    0.026146
    3.700000    0.006547    0.020041    0.071448
    3.800000    0.009056    0.021723    0.074727
    3.900000    0.007749    0.012167    0.023250
    4.000000    0.005686    0.006670    0.009508
    4.100000    0.013541    0.010080    0.031430
    4.200000    0.035091    0.022111    0.072961
    4.300000    0.047844    0.029458    0.062257
    4.400000    0.054544    0.057253    0.121075
    4.500000    0.072872    0.123772    0.183100
    4.600000    0.084218    0.193478    0.243640
    4.700000    0.148388    0.315464    0.351689
    4.800000    0.270174    0.415904    0.477175
    4.900000    0.402934    0.551682    0.584558
    5.000000    0.576485    0.715420    0.782300
    5.100000    0.984318    0.933207    1.178759
    5.200000    1.443101    1.188497    1.505266
    5.300000    1.508262    1.380896    1.954741
    5.400000    1.320019    1.315632    2.312189
    5.500000    1.143326    1.209221    1.747294
    5.600000    1.071072    1.139501    1.333027
    5.700000    1.095554    1.125641    1.145349
    5.800000    1.109989    1.152246    1.084676
    5.900000    1.237137    1.355311    1.301575
    6.000000    1.418654    1.502536    1.558833
    6.100000    1.517513    1.592062    1.807396
    6.200000    1.510526    1.633703    2.164749
    6.300000    1.363318    1.549798    2.195390
    6.400000    1.229904    1.427347    1.831498
    6.500000    1.253331    1.518418    1.561403
    6.600000    1.274607    1.671714    1.506460
    6.700000    1.365328    1.799114    1.697886
    6.800000    1.356907    1.730135    1.728468
    6.900000    1.390829    1.696413    1.582929
    7.000000    1.510637    1.596307    1.630663
    7.100000    1.585259    1.417941    1.730722
    7.200000    1.582674    1.337218    1.819220
    7.300000    1.564181    1.445285    1.780726
    7.400000    1.539028    1.582783    1.668934
    7.500000    1.612068    1.634252    1.727022
    7.600000    1.952122    1.664996    1.811470
    7.700000    2.123429    1.608744    1.914658
    7.800000    1.918528    1.437557    1.837482
    7.900000    2.020863    1.521744    1.645709
    8.000000    2.027526    1.624744    1.716186
    8.100000    1.901158    1.697197    1.843190
    8.200000    1.977414    2.064363    1.952643
    8.300000    2.122435    2.322741    2.206044
    8.400000    2.213849    2.186401    2.355112
    8.500000    2.204753    1.999361    2.279440
    8.600000    2.239071    1.872464    2.260691
    8.700000    2.438013    1.788937    2.224181
    8.800000    2.446913    1.731966    2.037609
    8.900000    2.229284    1.622464    2.105762
    9.000000    2.208716    1.717176    2.141527
    9.100000    2.377676    1.802485    2.114574
    9.200000    2.388572    1.849951    2.257068
    9.300000    2.517506    1.816986    2.243270
    9.400000    2.383256    1.630602    1.916063
    9.500000    1.883033    1.480140    1.657277
    9.600000    1.591250    1.367443    1.656713
    9.700000    1.304490    1.214294    1.379435
    9.800000    1.082015    1.189655    1.080982
    9.900000    0.946117    1.214661    0.988747
   10.000000    0.817824    1.330902    0.937678
   10.100000    0.820992    1.410701    1.016500
   10.200000    0.913469    1.300410    1.064747
   10.300000    0.931751    1.422756    1.086568
   10.400000    0.901673    1.464677    1.154259
   10.500000    0.900778    1.121433    1.210784
   10.600000    0.789813    0.993101    1.173435
   10.700000    0.784176    1.270096    1.277104
   10.800000    0.892358    1.422584    1.316635
   10.900000    0.884204    1.221461    1.310137
   11.000000    0.846777    1.193805    1.215933
   11.100000    0.892143    1.288112    1.144524
   11.200000    0.946892    1.248393    1.054896
   11.300000    1.061499    1.337243    0.963679
   11.500000    1.068446    1.618057    1.096606
   12.000000    1.020912    1.354430    1.129883
   12.500000    0.975824    1.429525    1.109595
   13.000000    1.217359    1.028550    1.302666
   13.500000    1.077302    0.875278    1.103417
   14.000000    0.822997    0.791574    0.817766
   14.500000    0.701572    0.690465    0.732261
   15.000000    0.719047    0.720914    0.624656
   15.500000    0.659781    0.648287    0.671642
   16.000000    0.640694    0.638127    0.578331
   16.500000    0.656944    0.745835    0.605699
   17.000000    0.712939    0.767364    0.635448
   17.500000    0.720552    0.675906    0.668467
   18.000000    0.748115    0.707281    0.679766
   18.500000    0.796166    0.757483    0.761596
   19.000000    0.841205    0.869878    0.801546
   19.500000    0.834861    0.877514    0.844576
   20.000000    0.917858    0.900704    0.913691
   20.500000    0.906085    0.966801    0.930116
   21.000000    0.980889    0.929238    0.907477
   21.500000    0.874206    0.870336    0.896449
   22.000000    0.936149    0.949795    0.870390
   22.500000    0.976555    0.897349    0.963573
   23.000000    1.591540    1.041203    1.004764
   23.500000    1.443347    2.472635    2.834427
   24.000000    1.798944    1.569792    1.682591
   24.500000    0.952394    0.924559    1.048914
```

Every transition under 30 eV was moved up by the 0.156 eV that brings the gap to HSE06's, with its dipole kept, and ε₁ was found again. That takes the mean static permittivity from 2.43 to 2.41, with principal values from 2.32 to 2.51.

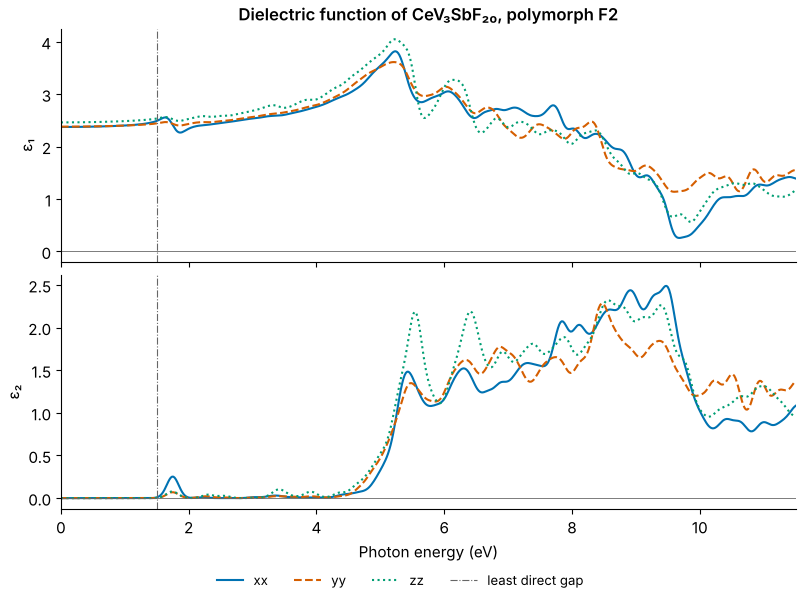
The real (top) and imaginary (bottom) diagonal parts of the dielectric tensor from independent transitions in r²SCAN+rVV10+U, moved up by 0.16 eV to HSE06's gap, smoothed by 0.05 eV.

The table gives the tensor that results, in the axes above, each value as a mean over 0.02 eV. The complex index is n + ik = √ε, the absorption coefficient is α = 4πk/λ, and the reflectance face on is |(√ε − 1)/(√ε + 1)|². In the table n, k and α are those of the mean of the tensor's diagonal, and R is the mean over its three principal polarisations.

| Energy (eV) | ε₁ xx | ε₁ yy | ε₁ zz | ε₁ xy | ε₁ xz | ε₁ yz | ε₂ xx | ε₂ yy | ε₂ zz | ε₂ xy | ε₂ xz | ε₂ yz | n | k | α (1/µm) | R (%) |
| --- | --- | --- | --- | --- | --- | --- | --- | --- | --- | --- | --- | --- | --- | --- | --- | --- |
| 0.0 | 2.37 | 2.38 | 2.46 | -0.05 | -0.01 | 0.07 | 0.00 | 0.00 | 0.00 | 0.00 | 0.00 | 0.00 | 1.551 | 0.000 | 0.00 | 4.7 |
| 0.5 | 2.38 | 2.39 | 2.47 | -0.05 | -0.01 | 0.07 | 0.00 | 0.00 | 0.00 | 0.00 | 0.00 | 0.00 | 1.553 | 0.000 | 0.00 | 4.7 |
| 0.6 | 2.38 | 2.39 | 2.47 | -0.05 | -0.01 | 0.07 | 0.00 | 0.00 | 0.00 | 0.00 | 0.00 | 0.00 | 1.554 | 0.000 | 0.00 | 4.7 |
| 0.7 | 2.39 | 2.39 | 2.47 | -0.05 | -0.01 | 0.07 | 0.00 | 0.00 | 0.00 | 0.00 | 0.00 | 0.00 | 1.555 | 0.000 | 0.00 | 4.7 |
| 0.8 | 2.39 | 2.39 | 2.48 | -0.05 | -0.01 | 0.07 | 0.00 | 0.00 | 0.00 | 0.00 | 0.00 | 0.00 | 1.556 | 0.000 | 0.00 | 4.7 |
| 0.9 | 2.40 | 2.40 | 2.48 | -0.05 | -0.01 | 0.07 | 0.00 | 0.00 | 0.00 | 0.00 | 0.00 | 0.00 | 1.557 | 0.000 | 0.00 | 4.8 |
| 1.0 | 2.40 | 2.40 | 2.49 | -0.05 | -0.01 | 0.07 | 0.00 | 0.00 | 0.00 | 0.00 | 0.00 | 0.00 | 1.559 | 0.000 | 0.00 | 4.8 |
| 1.1 | 2.41 | 2.41 | 2.49 | -0.05 | -0.01 | 0.07 | 0.00 | 0.00 | 0.00 | 0.00 | 0.00 | 0.00 | 1.561 | 0.000 | 0.00 | 4.8 |
| 1.2 | 2.42 | 2.41 | 2.50 | -0.05 | -0.01 | 0.07 | 0.00 | 0.00 | 0.00 | 0.00 | 0.00 | 0.00 | 1.563 | 0.000 | 0.00 | 4.8 |
| 1.3 | 2.43 | 2.42 | 2.51 | -0.05 | 0.00 | 0.07 | 0.00 | 0.00 | 0.00 | 0.00 | 0.00 | 0.00 | 1.567 | 0.000 | 0.00 | 4.9 |
| 1.4 | 2.45 | 2.43 | 2.52 | -0.05 | 0.00 | 0.07 | 0.00 | 0.00 | 0.00 | 0.00 | 0.00 | 0.00 | 1.571 | 0.000 | 0.00 | 4.9 |
| 1.5 | 2.49 | 2.44 | 2.53 | -0.05 | 0.00 | 0.07 | 0.00 | 0.00 | 0.00 | 0.00 | 0.00 | 0.00 | 1.577 | 0.000 | 0.00 | 5.0 |
| 1.6 | 2.56 | 2.47 | 2.56 | -0.04 | 0.02 | 0.07 | 0.05 | 0.01 | 0.02 | 0.00 | 0.01 | -0.01 | 1.591 | 0.009 | 0.14 | 5.2 |
| 1.7 | 2.54 | 2.47 | 2.56 | -0.05 | 0.01 | 0.09 | 0.25 | 0.07 | 0.08 | 0.00 | 0.05 | -0.02 | 1.589 | 0.041 | 0.71 | 5.2 |
| 1.8 | 2.28 | 2.40 | 2.49 | -0.05 | -0.04 | 0.10 | 0.24 | 0.07 | 0.07 | 0.00 | 0.04 | 0.01 | 1.547 | 0.041 | 0.75 | 4.7 |
| 1.9 | 2.27 | 2.40 | 2.50 | -0.05 | -0.04 | 0.08 | 0.05 | 0.01 | 0.01 | 0.00 | 0.01 | 0.01 | 1.546 | 0.008 | 0.16 | 4.6 |
| 2.0 | 2.35 | 2.43 | 2.53 | -0.05 | -0.03 | 0.08 | 0.00 | 0.00 | 0.00 | 0.00 | 0.00 | 0.00 | 1.561 | 0.000 | 0.01 | 4.8 |
| 2.1 | 2.39 | 2.46 | 2.56 | -0.05 | -0.02 | 0.09 | 0.00 | 0.00 | 0.00 | 0.00 | 0.00 | 0.00 | 1.571 | 0.001 | 0.02 | 4.9 |
| 2.2 | 2.41 | 2.47 | 2.59 | -0.05 | -0.02 | 0.09 | 0.01 | 0.02 | 0.02 | 0.01 | 0.00 | 0.01 | 1.577 | 0.005 | 0.11 | 5.0 |
| 2.3 | 2.42 | 2.46 | 2.57 | -0.06 | -0.02 | 0.08 | 0.01 | 0.02 | 0.05 | 0.00 | 0.00 | 0.02 | 1.576 | 0.008 | 0.19 | 5.0 |
| 2.4 | 2.43 | 2.47 | 2.57 | -0.06 | -0.02 | 0.06 | 0.00 | 0.01 | 0.02 | 0.00 | 0.00 | 0.01 | 1.578 | 0.004 | 0.09 | 5.0 |
| 2.5 | 2.45 | 2.49 | 2.59 | -0.06 | -0.02 | 0.07 | 0.00 | 0.01 | 0.03 | 0.00 | 0.00 | -0.01 | 1.584 | 0.004 | 0.10 | 5.1 |
| 2.6 | 2.47 | 2.50 | 2.59 | -0.06 | -0.02 | 0.09 | 0.00 | 0.01 | 0.03 | 0.00 | 0.00 | -0.01 | 1.586 | 0.004 | 0.09 | 5.1 |
| 2.7 | 2.48 | 2.51 | 2.60 | -0.06 | -0.02 | 0.10 | 0.00 | 0.00 | 0.01 | 0.00 | 0.00 | 0.00 | 1.591 | 0.001 | 0.02 | 5.2 |
| 2.8 | 2.50 | 2.53 | 2.63 | -0.06 | -0.02 | 0.10 | 0.00 | 0.00 | 0.00 | 0.00 | 0.00 | 0.00 | 1.598 | 0.000 | 0.00 | 5.3 |
| 2.9 | 2.52 | 2.55 | 2.66 | -0.07 | -0.02 | 0.10 | 0.00 | 0.00 | 0.00 | 0.00 | 0.00 | 0.00 | 1.605 | 0.001 | 0.02 | 5.4 |
| 3.0 | 2.54 | 2.57 | 2.68 | -0.07 | -0.02 | 0.10 | 0.01 | 0.01 | 0.00 | -0.01 | 0.00 | 0.00 | 1.611 | 0.002 | 0.07 | 5.5 |
| 3.1 | 2.55 | 2.58 | 2.71 | -0.06 | -0.02 | 0.10 | 0.01 | 0.00 | 0.00 | 0.00 | 0.00 | 0.00 | 1.617 | 0.002 | 0.06 | 5.6 |
| 3.2 | 2.57 | 2.61 | 2.76 | -0.07 | -0.02 | 0.11 | 0.02 | 0.01 | 0.01 | 0.00 | -0.01 | 0.00 | 1.627 | 0.004 | 0.12 | 5.7 |
| 3.3 | 2.59 | 2.63 | 2.80 | -0.07 | 0.00 | 0.12 | 0.03 | 0.02 | 0.06 | -0.01 | 0.00 | 0.02 | 1.634 | 0.011 | 0.36 | 5.8 |
| 3.4 | 2.59 | 2.64 | 2.77 | -0.07 | -0.02 | 0.10 | 0.03 | 0.02 | 0.12 | 0.00 | 0.02 | 0.02 | 1.633 | 0.017 | 0.60 | 5.8 |
| 3.5 | 2.60 | 2.65 | 2.73 | -0.08 | -0.03 | 0.10 | 0.02 | 0.02 | 0.08 | 0.00 | 0.00 | 0.01 | 1.632 | 0.012 | 0.42 | 5.8 |
| 3.6 | 2.64 | 2.68 | 2.77 | -0.08 | -0.03 | 0.11 | 0.01 | 0.02 | 0.03 | -0.01 | -0.01 | 0.01 | 1.641 | 0.006 | 0.23 | 5.9 |
| 3.7 | 2.66 | 2.70 | 2.83 | -0.07 | -0.02 | 0.12 | 0.01 | 0.01 | 0.02 | -0.01 | -0.01 | 0.01 | 1.652 | 0.004 | 0.17 | 6.0 |
| 3.8 | 2.69 | 2.74 | 2.89 | -0.08 | -0.01 | 0.13 | 0.01 | 0.01 | 0.04 | 0.00 | 0.00 | 0.01 | 1.665 | 0.006 | 0.24 | 6.2 |
| 3.9 | 2.73 | 2.77 | 2.90 | -0.08 | -0.02 | 0.13 | 0.01 | 0.02 | 0.09 | 0.00 | 0.00 | 0.03 | 1.672 | 0.012 | 0.46 | 6.3 |
| 4.0 | 2.76 | 2.79 | 2.89 | -0.09 | -0.02 | 0.12 | 0.01 | 0.02 | 0.05 | 0.01 | 0.00 | 0.02 | 1.678 | 0.008 | 0.31 | 6.4 |
| 4.1 | 2.80 | 2.84 | 2.96 | -0.10 | -0.02 | 0.13 | 0.01 | 0.01 | 0.01 | 0.00 | 0.00 | 0.00 | 1.693 | 0.003 | 0.11 | 6.6 |
| 4.2 | 2.85 | 2.89 | 3.05 | -0.11 | -0.02 | 0.15 | 0.01 | 0.01 | 0.01 | 0.00 | 0.00 | 0.00 | 1.712 | 0.003 | 0.12 | 6.9 |
| 4.3 | 2.91 | 2.95 | 3.13 | -0.12 | -0.02 | 0.17 | 0.02 | 0.02 | 0.05 | 0.00 | 0.00 | 0.02 | 1.732 | 0.009 | 0.39 | 7.2 |
| 4.4 | 2.96 | 3.02 | 3.18 | -0.13 | -0.03 | 0.16 | 0.04 | 0.03 | 0.07 | 0.00 | 0.01 | 0.01 | 1.746 | 0.013 | 0.59 | 7.4 |
| 4.5 | 3.01 | 3.10 | 3.29 | -0.15 | -0.04 | 0.19 | 0.05 | 0.04 | 0.08 | -0.01 | 0.00 | 0.00 | 1.770 | 0.015 | 0.70 | 7.7 |
| 4.6 | 3.08 | 3.21 | 3.38 | -0.15 | -0.03 | 0.23 | 0.06 | 0.08 | 0.15 | -0.03 | -0.02 | 0.03 | 1.796 | 0.028 | 1.29 | 8.1 |
| 4.7 | 3.16 | 3.29 | 3.47 | -0.15 | -0.02 | 0.23 | 0.08 | 0.15 | 0.20 | -0.03 | -0.01 | 0.05 | 1.820 | 0.040 | 1.90 | 8.5 |
| 4.8 | 3.29 | 3.39 | 3.58 | -0.17 | -0.03 | 0.24 | 0.10 | 0.24 | 0.29 | -0.02 | 0.00 | 0.07 | 1.851 | 0.057 | 2.78 | 8.9 |
| 4.9 | 3.43 | 3.45 | 3.68 | -0.21 | -0.03 | 0.24 | 0.20 | 0.36 | 0.40 | -0.04 | -0.02 | 0.09 | 1.878 | 0.085 | 4.24 | 9.4 |
| 5.0 | 3.54 | 3.52 | 3.76 | -0.24 | -0.02 | 0.26 | 0.33 | 0.46 | 0.52 | -0.08 | 0.00 | 0.03 | 1.903 | 0.115 | 5.84 | 9.8 |
| 5.1 | 3.66 | 3.58 | 3.90 | -0.24 | -0.04 | 0.43 | 0.47 | 0.62 | 0.64 | -0.13 | -0.01 | 0.08 | 1.933 | 0.149 | 7.70 | 10.3 |
| 5.2 | 3.83 | 3.62 | 4.07 | -0.24 | -0.03 | 0.46 | 0.72 | 0.81 | 0.95 | -0.18 | -0.02 | 0.27 | 1.971 | 0.210 | 11.08 | 11.1 |
| 5.3 | 3.79 | 3.60 | 4.01 | -0.24 | -0.01 | 0.40 | 1.21 | 1.03 | 1.34 | -0.24 | -0.04 | 0.39 | 1.973 | 0.303 | 16.29 | 11.6 |
| 5.4 | 3.37 | 3.45 | 3.91 | -0.16 | 0.06 | 0.39 | 1.52 | 1.31 | 1.66 | -0.34 | 0.03 | 0.53 | 1.930 | 0.388 | 21.21 | 11.6 |
| 5.5 | 2.98 | 3.14 | 3.57 | -0.05 | -0.05 | 0.15 | 1.43 | 1.36 | 2.20 | -0.30 | 0.15 | 0.80 | 1.853 | 0.449 | 25.01 | 11.3 |
| 5.6 | 2.84 | 2.99 | 2.69 | -0.02 | -0.21 | -0.32 | 1.24 | 1.27 | 2.13 | -0.27 | 0.08 | 0.66 | 1.743 | 0.444 | 25.18 | 10.3 |
| 5.7 | 2.86 | 2.96 | 2.51 | 0.01 | -0.24 | -0.38 | 1.09 | 1.17 | 1.51 | -0.22 | -0.09 | 0.23 | 1.706 | 0.368 | 21.26 | 8.7 |
| 5.8 | 2.93 | 2.99 | 2.66 | -0.05 | -0.13 | -0.13 | 1.08 | 1.14 | 1.25 | -0.18 | -0.18 | 0.01 | 1.724 | 0.335 | 19.67 | 8.5 |
| 5.9 | 2.97 | 3.04 | 2.85 | -0.07 | -0.06 | 0.11 | 1.10 | 1.12 | 1.10 | -0.24 | -0.19 | 0.10 | 1.748 | 0.317 | 18.96 | 8.7 |
| 6.0 | 3.04 | 3.16 | 3.15 | -0.04 | 0.00 | 0.15 | 1.14 | 1.23 | 1.14 | -0.31 | -0.19 | 0.26 | 1.795 | 0.326 | 19.83 | 9.4 |
| 6.1 | 3.06 | 3.12 | 3.29 | 0.06 | 0.06 | 0.10 | 1.32 | 1.43 | 1.42 | -0.33 | -0.18 | 0.42 | 1.817 | 0.383 | 23.69 | 10.2 |
| 6.2 | 2.95 | 3.00 | 3.27 | 0.11 | 0.13 | -0.06 | 1.46 | 1.54 | 1.65 | -0.29 | -0.12 | 0.48 | 1.805 | 0.430 | 27.02 | 10.5 |
| 6.3 | 2.77 | 2.86 | 3.20 | 0.18 | 0.16 | -0.16 | 1.54 | 1.62 | 1.97 | -0.24 | -0.01 | 0.45 | 1.782 | 0.481 | 30.70 | 10.7 |
| 6.4 | 2.57 | 2.69 | 2.78 | 0.17 | 0.04 | -0.32 | 1.47 | 1.61 | 2.26 | -0.15 | 0.09 | 0.47 | 1.717 | 0.518 | 33.62 | 10.5 |
| 6.5 | 2.53 | 2.61 | 2.31 | 0.13 | -0.07 | -0.51 | 1.29 | 1.48 | 2.05 | -0.15 | 0.01 | 0.23 | 1.649 | 0.486 | 32.02 | 9.5 |
| 6.6 | 2.65 | 2.73 | 2.25 | 0.12 | -0.08 | -0.37 | 1.23 | 1.45 | 1.68 | -0.13 | -0.11 | -0.01 | 1.653 | 0.439 | 29.39 | 8.7 |
| 6.7 | 2.68 | 2.75 | 2.39 | 0.10 | 0.07 | -0.23 | 1.27 | 1.58 | 1.52 | -0.15 | -0.20 | 0.01 | 1.672 | 0.435 | 29.55 | 8.9 |
| 6.8 | 2.73 | 2.68 | 2.57 | 0.12 | 0.21 | -0.23 | 1.30 | 1.74 | 1.57 | -0.20 | -0.05 | 0.01 | 1.693 | 0.454 | 31.32 | 9.3 |
| 6.9 | 2.69 | 2.45 | 2.48 | 0.24 | 0.11 | -0.18 | 1.38 | 1.79 | 1.76 | -0.20 | 0.08 | -0.04 | 1.668 | 0.491 | 34.37 | 9.5 |
| 7.0 | 2.71 | 2.34 | 2.34 | 0.27 | 0.04 | -0.15 | 1.36 | 1.71 | 1.65 | -0.07 | 0.05 | -0.03 | 1.641 | 0.480 | 34.02 | 9.0 |
| 7.1 | 2.76 | 2.22 | 2.44 | 0.22 | 0.03 | -0.10 | 1.44 | 1.66 | 1.57 | -0.02 | 0.06 | -0.07 | 1.643 | 0.475 | 34.18 | 8.9 |
| 7.2 | 2.71 | 2.15 | 2.49 | 0.19 | -0.01 | -0.03 | 1.55 | 1.52 | 1.68 | -0.01 | 0.07 | -0.02 | 1.638 | 0.484 | 35.30 | 9.0 |
| 7.3 | 2.62 | 2.23 | 2.44 | 0.20 | -0.05 | -0.07 | 1.59 | 1.36 | 1.77 | 0.02 | 0.05 | 0.02 | 1.631 | 0.483 | 35.71 | 8.8 |
| 7.4 | 2.58 | 2.39 | 2.31 | 0.18 | -0.06 | -0.06 | 1.57 | 1.37 | 1.83 | 0.08 | 0.01 | -0.06 | 1.632 | 0.487 | 36.56 | 8.9 |
| 7.5 | 2.58 | 2.44 | 2.21 | 0.08 | -0.07 | 0.05 | 1.56 | 1.52 | 1.72 | 0.13 | 0.00 | -0.03 | 1.628 | 0.490 | 37.27 | 8.9 |
| 7.6 | 2.68 | 2.38 | 2.30 | 0.01 | -0.07 | 0.03 | 1.54 | 1.60 | 1.68 | 0.04 | -0.05 | 0.08 | 1.640 | 0.490 | 37.74 | 9.0 |
| 7.7 | 2.83 | 2.30 | 2.32 | 0.05 | -0.05 | -0.03 | 1.74 | 1.65 | 1.76 | -0.01 | -0.07 | 0.04 | 1.658 | 0.518 | 40.40 | 9.6 |
| 7.8 | 2.67 | 2.19 | 2.28 | 0.08 | -0.03 | 0.03 | 2.09 | 1.65 | 1.85 | 0.04 | -0.08 | 0.01 | 1.644 | 0.567 | 44.86 | 10.1 |
| 7.9 | 2.31 | 2.12 | 2.12 | 0.00 | -0.01 | 0.09 | 2.04 | 1.53 | 1.91 | 0.08 | -0.10 | 0.06 | 1.587 | 0.576 | 46.12 | 9.6 |
| 8.0 | 2.37 | 2.29 | 2.02 | -0.05 | 0.02 | 0.10 | 1.92 | 1.44 | 1.74 | 0.02 | -0.12 | 0.15 | 1.584 | 0.536 | 43.43 | 9.0 |
| 8.1 | 2.28 | 2.37 | 2.18 | -0.07 | 0.08 | 0.04 | 2.07 | 1.60 | 1.66 | -0.06 | -0.12 | 0.26 | 1.607 | 0.552 | 45.33 | 9.5 |
| 8.2 | 2.13 | 2.37 | 2.26 | -0.01 | 0.13 | -0.12 | 1.96 | 1.63 | 1.78 | -0.14 | -0.06 | 0.28 | 1.603 | 0.559 | 46.45 | 9.7 |
| 8.3 | 2.22 | 2.52 | 2.29 | 0.08 | 0.11 | -0.21 | 1.91 | 1.82 | 1.87 | -0.15 | 0.04 | 0.15 | 1.634 | 0.571 | 48.06 | 10.1 |
| 8.4 | 2.26 | 2.36 | 2.33 | 0.16 | 0.00 | -0.16 | 2.05 | 2.23 | 2.07 | -0.10 | 0.06 | 0.05 | 1.651 | 0.640 | 54.51 | 11.3 |
| 8.5 | 2.16 | 1.89 | 2.14 | 0.18 | -0.02 | -0.08 | 2.18 | 2.31 | 2.31 | -0.03 | -0.03 | 0.06 | 1.601 | 0.708 | 61.00 | 11.9 |
| 8.6 | 2.01 | 1.65 | 1.86 | 0.14 | 0.01 | -0.12 | 2.22 | 2.08 | 2.32 | 0.06 | -0.04 | 0.08 | 1.535 | 0.719 | 62.71 | 11.6 |
| 8.7 | 1.95 | 1.59 | 1.73 | 0.06 | 0.01 | -0.09 | 2.19 | 1.94 | 2.24 | 0.06 | -0.07 | 0.02 | 1.503 | 0.707 | 62.33 | 11.1 |
| 8.8 | 1.95 | 1.56 | 1.61 | 0.04 | 0.06 | -0.07 | 2.31 | 1.83 | 2.27 | -0.01 | -0.09 | 0.08 | 1.490 | 0.717 | 63.93 | 11.2 |
| 8.9 | 1.71 | 1.55 | 1.45 | 0.11 | 0.10 | -0.11 | 2.47 | 1.78 | 2.13 | -0.01 | -0.05 | 0.02 | 1.451 | 0.732 | 66.04 | 11.3 |
| 9.0 | 1.43 | 1.52 | 1.52 | 0.09 | 0.08 | -0.01 | 2.37 | 1.68 | 2.05 | 0.07 | -0.01 | 0.01 | 1.416 | 0.718 | 65.54 | 10.8 |
| 9.1 | 1.42 | 1.63 | 1.45 | 0.06 | 0.06 | -0.02 | 2.18 | 1.64 | 2.14 | 0.05 | -0.06 | 0.11 | 1.412 | 0.702 | 64.77 | 10.6 |
| 9.2 | 1.48 | 1.64 | 1.36 | 0.04 | 0.16 | -0.08 | 2.28 | 1.76 | 2.11 | 0.11 | -0.06 | 0.11 | 1.419 | 0.723 | 67.38 | 11.0 |
| 9.3 | 1.27 | 1.53 | 1.33 | -0.07 | 0.15 | -0.07 | 2.41 | 1.83 | 2.18 | 0.08 | 0.03 | 0.07 | 1.400 | 0.764 | 71.99 | 11.8 |
| 9.4 | 1.12 | 1.37 | 1.07 | -0.09 | 0.12 | -0.04 | 2.41 | 1.86 | 2.30 | -0.05 | 0.03 | 0.09 | 1.356 | 0.808 | 76.99 | 12.6 |
| 9.5 | 0.73 | 1.18 | 0.71 | 0.01 | 0.14 | -0.05 | 2.55 | 1.75 | 2.12 | -0.15 | 0.02 | 0.14 | 1.262 | 0.847 | 81.58 | 13.5 |
| 9.6 | 0.27 | 1.13 | 0.64 | 0.13 | 0.21 | -0.09 | 2.15 | 1.55 | 1.75 | -0.11 | 0.05 | 0.16 | 1.145 | 0.794 | 77.25 | 12.9 |
| 9.7 | 0.26 | 1.15 | 0.75 | 0.18 | 0.26 | -0.10 | 1.73 | 1.43 | 1.65 | -0.02 | 0.19 | 0.18 | 1.113 | 0.720 | 70.80 | 11.7 |
| 9.8 | 0.28 | 1.17 | 0.59 | 0.14 | 0.12 | -0.19 | 1.47 | 1.30 | 1.59 | 0.06 | 0.37 | 0.22 | 1.068 | 0.680 | 67.54 | 11.0 |
| 9.9 | 0.36 | 1.29 | 0.56 | 0.09 | -0.10 | -0.27 | 1.19 | 1.19 | 1.22 | 0.06 | 0.33 | 0.15 | 1.036 | 0.580 | 58.22 | 8.8 |
| 10.0 | 0.51 | 1.40 | 0.77 | 0.10 | -0.17 | -0.28 | 1.02 | 1.21 | 1.03 | 0.07 | 0.20 | 0.11 | 1.074 | 0.507 | 51.35 | 6.9 |
| 10.1 | 0.65 | 1.50 | 0.94 | 0.08 | -0.14 | -0.34 | 0.88 | 1.24 | 0.95 | 0.08 | 0.12 | 0.06 | 1.114 | 0.459 | 47.02 | 5.6 |
| 10.2 | 0.85 | 1.48 | 1.13 | 0.10 | -0.16 | -0.36 | 0.80 | 1.40 | 0.96 | 0.08 | 0.14 | -0.07 | 1.167 | 0.452 | 46.78 | 5.2 |
| 10.3 | 1.02 | 1.37 | 1.21 | 0.11 | -0.22 | -0.25 | 0.86 | 1.34 | 1.04 | 0.16 | 0.06 | -0.15 | 1.186 | 0.456 | 47.65 | 5.1 |
| 10.4 | 1.04 | 1.46 | 1.25 | -0.02 | -0.22 | -0.24 | 0.94 | 1.33 | 1.07 | 0.21 | -0.04 | -0.11 | 1.208 | 0.461 | 48.62 | 5.2 |
| 10.5 | 1.04 | 1.36 | 1.30 | -0.06 | -0.17 | -0.23 | 0.91 | 1.50 | 1.11 | 0.11 | -0.13 | -0.23 | 1.211 | 0.485 | 51.63 | 5.6 |
| 10.6 | 1.07 | 1.10 | 1.31 | -0.01 | -0.03 | -0.07 | 0.91 | 1.33 | 1.19 | 0.16 | -0.22 | -0.29 | 1.180 | 0.485 | 52.09 | 5.4 |
| 10.7 | 1.04 | 1.25 | 1.25 | -0.16 | 0.16 | 0.08 | 0.86 | 1.01 | 1.19 | 0.21 | -0.10 | -0.18 | 1.170 | 0.435 | 47.20 | 4.7 |
| 10.8 | 1.16 | 1.58 | 1.32 | -0.27 | 0.10 | 0.04 | 0.76 | 1.08 | 1.21 | 0.05 | 0.09 | -0.03 | 1.234 | 0.412 | 45.15 | 4.5 |
| 10.9 | 1.29 | 1.54 | 1.26 | -0.21 | -0.02 | -0.01 | 0.83 | 1.39 | 1.31 | -0.11 | 0.09 | -0.01 | 1.258 | 0.467 | 51.63 | 5.4 |
| 11.0 | 1.26 | 1.30 | 1.18 | -0.05 | -0.04 | -0.06 | 0.91 | 1.35 | 1.32 | -0.13 | 0.06 | 0.03 | 1.219 | 0.490 | 54.60 | 5.6 |
| 11.1 | 1.26 | 1.37 | 1.07 | -0.02 | -0.05 | -0.11 | 0.86 | 1.17 | 1.28 | -0.04 | 0.07 | -0.01 | 1.201 | 0.458 | 51.50 | 5.1 |
| 11.2 | 1.35 | 1.48 | 1.05 | -0.03 | -0.09 | -0.09 | 0.86 | 1.26 | 1.18 | -0.05 | 0.06 | -0.03 | 1.222 | 0.449 | 51.01 | 5.1 |
| 11.3 | 1.39 | 1.42 | 1.04 | 0.00 | -0.11 | -0.14 | 0.92 | 1.28 | 1.12 | -0.01 | 0.04 | -0.02 | 1.220 | 0.452 | 51.72 | 5.1 |
| 11.4 | 1.43 | 1.51 | 1.07 | -0.04 | -0.12 | -0.16 | 0.99 | 1.26 | 1.01 | 0.03 | -0.01 | -0.11 | 1.236 | 0.439 | 50.69 | 5.0 |
| 11.5 | 1.38 | 1.56 | 1.19 | -0.11 | -0.10 | -0.10 | 1.10 | 1.41 | 0.95 | 0.02 | -0.02 | -0.15 | 1.260 | 0.459 | 53.45 | 5.3 |
| 12.0 | 1.38 | 1.23 | 1.24 | -0.03 | -0.07 | 0.03 | 1.06 | 1.51 | 1.12 | -0.22 | -0.03 | -0.05 | 1.237 | 0.497 | 60.45 | 5.8 |
| 12.5 | 1.15 | 1.07 | 1.12 | 0.08 | 0.00 | -0.04 | 1.16 | 1.44 | 1.17 | -0.04 | -0.14 | -0.06 | 1.182 | 0.532 | 67.40 | 6.3 |
| 13.0 | 1.32 | 0.78 | 1.18 | 0.09 | 0.06 | 0.07 | 1.04 | 1.18 | 1.21 | 0.02 | 0.00 | 0.04 | 1.157 | 0.494 | 65.13 | 5.8 |
| 13.5 | 1.07 | 0.87 | 0.82 | 0.02 | 0.03 | 0.01 | 1.11 | 0.86 | 1.16 | 0.03 | 0.07 | 0.01 | 1.075 | 0.486 | 66.46 | 5.4 |
| 14.0 | 0.89 | 0.88 | 0.80 | 0.01 | 0.00 | -0.01 | 0.89 | 0.88 | 0.83 | 0.05 | 0.02 | 0.01 | 1.018 | 0.425 | 60.24 | 4.3 |
| 14.5 | 0.98 | 0.90 | 0.87 | -0.01 | 0.01 | 0.03 | 0.78 | 0.73 | 0.76 | 0.02 | 0.02 | 0.00 | 1.027 | 0.369 | 54.16 | 3.2 |
| 15.0 | 1.09 | 1.04 | 0.91 | -0.01 | 0.02 | -0.02 | 0.69 | 0.68 | 0.66 | 0.02 | -0.02 | 0.03 | 1.057 | 0.321 | 48.85 | 2.5 |
| 15.5 | 1.11 | 1.04 | 1.07 | -0.01 | 0.03 | 0.01 | 0.65 | 0.69 | 0.63 | 0.00 | -0.03 | -0.02 | 1.079 | 0.304 | 47.79 | 2.3 |
| 16.0 | 1.17 | 1.17 | 1.08 | 0.04 | 0.02 | -0.03 | 0.63 | 0.61 | 0.57 | -0.01 | 0.01 | -0.01 | 1.103 | 0.275 | 44.60 | 1.9 |
| 16.5 | 1.21 | 1.23 | 1.17 | 0.02 | 0.04 | -0.02 | 0.65 | 0.75 | 0.63 | -0.05 | -0.02 | 0.02 | 1.137 | 0.298 | 49.88 | 2.3 |
| 17.0 | 1.26 | 1.21 | 1.19 | 0.05 | 0.04 | -0.03 | 0.65 | 0.77 | 0.64 | 0.03 | 0.03 | -0.02 | 1.144 | 0.300 | 51.62 | 2.4 |
| 17.5 | 1.29 | 1.16 | 1.25 | 0.06 | 0.02 | -0.01 | 0.71 | 0.69 | 0.65 | 0.03 | -0.02 | 0.00 | 1.150 | 0.298 | 52.86 | 2.4 |
| 18.0 | 1.28 | 1.24 | 1.24 | 0.04 | 0.02 | -0.03 | 0.75 | 0.67 | 0.68 | 0.02 | 0.02 | 0.00 | 1.159 | 0.300 | 54.80 | 2.4 |
| 18.5 | 1.27 | 1.24 | 1.27 | 0.00 | 0.02 | -0.02 | 0.82 | 0.75 | 0.78 | 0.04 | 0.04 | -0.02 | 1.172 | 0.334 | 62.58 | 2.9 |
| 19.0 | 1.28 | 1.28 | 1.24 | 0.00 | 0.00 | 0.00 | 0.83 | 0.86 | 0.81 | 0.04 | 0.01 | -0.05 | 1.180 | 0.353 | 68.00 | 3.2 |
| 19.5 | 1.21 | 1.20 | 1.23 | 0.01 | -0.03 | 0.01 | 0.87 | 0.87 | 0.85 | 0.04 | 0.03 | -0.01 | 1.163 | 0.372 | 73.57 | 3.4 |
| 20.0 | 1.25 | 1.22 | 1.21 | -0.02 | 0.01 | 0.01 | 0.89 | 0.85 | 0.91 | 0.05 | 0.02 | -0.03 | 1.169 | 0.379 | 76.82 | 3.6 |
| 20.5 | 1.21 | 1.19 | 1.19 | -0.01 | -0.05 | -0.02 | 0.89 | 1.02 | 0.91 | 0.03 | 0.04 | -0.02 | 1.166 | 0.403 | 83.77 | 3.9 |
| 21.0 | 1.17 | 1.08 | 1.14 | -0.06 | -0.07 | 0.04 | 0.97 | 0.94 | 0.87 | 0.03 | 0.01 | -0.03 | 1.138 | 0.406 | 86.51 | 3.9 |
| 21.5 | 1.11 | 1.06 | 1.09 | -0.06 | -0.07 | 0.03 | 0.88 | 0.96 | 1.02 | 0.00 | -0.04 | 0.06 | 1.125 | 0.423 | 92.19 | 4.2 |
| 22.0 | 1.24 | 1.15 | 1.11 | -0.01 | -0.03 | 0.00 | 0.87 | 0.93 | 0.82 | -0.02 | -0.05 | 0.01 | 1.145 | 0.381 | 85.00 | 3.5 |
| 22.5 | 1.40 | 1.19 | 1.24 | -0.02 | -0.01 | 0.01 | 0.93 | 0.88 | 0.93 | 0.00 | -0.06 | -0.02 | 1.193 | 0.383 | 87.24 | 3.7 |
| 23.0 | 1.55 | 1.08 | 1.29 | 0.09 | 0.02 | 0.11 | 3.23 | 1.90 | 1.12 | 0.02 | -0.30 | 0.03 | 1.372 | 0.759 | 176.93 | 11.2 |
| 23.5 | 0.97 | 1.76 | 1.93 | -0.05 | 0.14 | 0.04 | 1.30 | 1.58 | 1.68 | -0.24 | 0.12 | 0.09 | 1.365 | 0.557 | 132.58 | 7.7 |
| 24.0 | 0.64 | 0.59 | 0.29 | 0.02 | -0.18 | -0.39 | 1.53 | 1.56 | 1.58 | 0.21 | 0.05 | 0.07 | 1.035 | 0.752 | 182.90 | 12.7 |
| 24.5 | -0.03 | -0.05 | 0.02 | 0.01 | 0.07 | 0.09 | 1.01 | 1.07 | 1.09 | -0.01 | -0.04 | -0.13 | 0.720 | 0.734 | 182.31 | 17.6 |
| 25.0 | 0.30 | 0.29 | 0.22 | 0.01 | 0.04 | 0.02 | 0.88 | 0.87 | 0.92 | 0.00 | 0.00 | -0.03 | 0.774 | 0.575 | 145.70 | 11.0 |

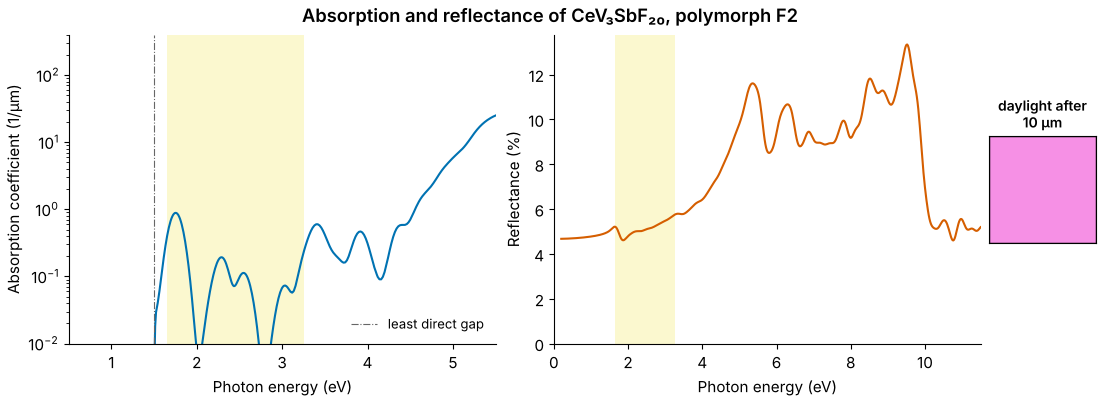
The absorption coefficient of the mean permittivity (left), and the reflectance face on as a mean over polarisations, smoothed by 0.05 eV (middle), moved up by 0.16 eV to HSE06's gap. Yellow marks the visible range. The square is the colour of daylight after 10 µm of the crystal, with no loss to reflection.

Daylight that has passed 10 µm of the crystal has the CIELAB coordinates L* 73, a* 50, b* -27, which is violet. With no shift it has L* 70, a* 18, b* -33, which is blue. Daylight and the eye are the CIE's standards, D65 and the observer of 1931.

These are the most prominent peaks of the mean ε₂ between bands below 12 eV, after smoothing by 0.1 eV. The shares are those of the transitions within 0.25 eV of each, by the shells on which they start and end.

| Energy (eV) | ε₂ | Largest shares |
| --- | --- | --- |
| 5.52 | 1.54 | F p → V d 80% and F p → F p 15% |
| 6.38 | 1.69 | F p → V d 76% and F p → F p 15% |
| 8.56 | 2.20 | F p → V d 57%, F p → F p 16% and F p → Ce f 10% |

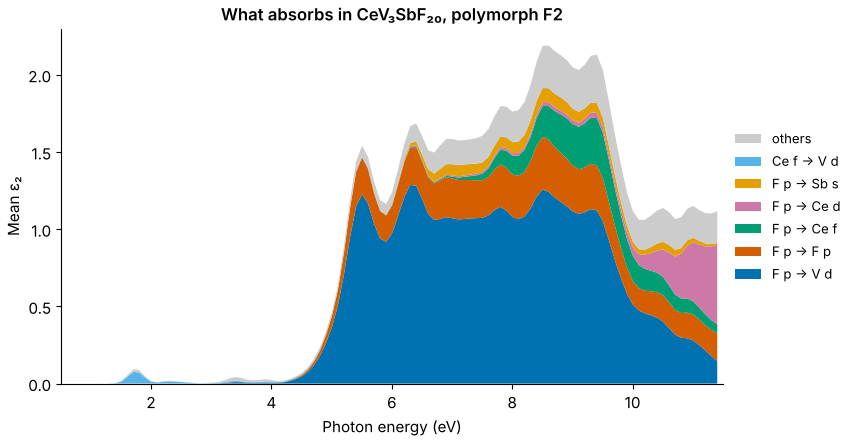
The mean ε₂, moved up by 0.16 eV to HSE06's gap, smoothed by 0.1 eV and split by the shells on which its transitions start and end. The shares are those at the coarser mesh's points, by the states' weights in the atoms' spheres.

#### Energy loss and films

A fast electron loses energy in proportion to −Im(1/ε), which peaks at a plasmon, where ε₁ passes through zero. A peak at which ε₁ stays far from zero comes from transitions between bands, and the main plasmon can lie above the range shown. Local fields, which are left out, move such peaks, and transitions above 30 eV count here only by their static part. The curve is highest near the end of its range, and isn't reliable there, since local fields can damp such a rise strongly and the calculated bands are running out.

A free-standing film of thickness d passes the share |(1 − r²) e^(iδ) / (1 − r² e^(2iδ))|² of the light, with r = (√ε − 1)/(√ε + 1) and δ = 2π √ε d/λ. The table gives it in %, for the mean permittivity.

| Wavelength (nm) | 50 nm | 200 nm | 1000 nm |
| --- | --- | --- | --- |
| 193 | 17.0 | 0.1 | 0.0 |
| 248 | 63.2 | 26.8 | 0.2 |
| 355 | 78.0 | 86.1 | 58.5 |
| 405 | 81.5 | 80.5 | 92.4 |
| 486 | 85.2 | 84.8 | 73.6 |
| 589 | 89.1 | 98.5 | 83.9 |
| 656 | 90.5 | 95.2 | 73.2 |
| 1064 | 96.0 | 83.5 | 99.2 |
| 1550 | 98.0 | 84.1 | 100.0 |
| 2500 | 99.2 | 90.7 | 91.0 |

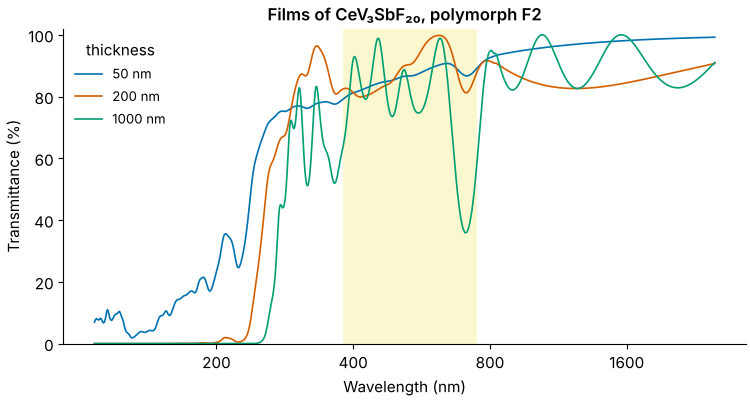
The transmittance of free-standing films of fine grains, with their interference fringes, moved up by 0.16 eV to HSE06's gap. Yellow marks the visible range.

#### Refractive index

Under the gap the principal indices are the roots of the tensor's eigenvalues, and the birefringence is the greatest less the least. The lattice's part, which lowers the index in the infrared, is left out.

| Wavelength (nm) | Least | Middle | Greatest | Mean | Birefringence |
| --- | --- | --- | --- | --- | --- |
| 1064 | 1.532 | 1.560 | 1.595 | 1.562 | 0.063 |
| 1550 | 1.527 | 1.552 | 1.589 | 1.556 | 0.062 |
| 2500 | 1.524 | 1.549 | 1.586 | 1.553 | 0.062 |
| 5000 | 1.523 | 1.547 | 1.584 | 1.551 | 0.062 |

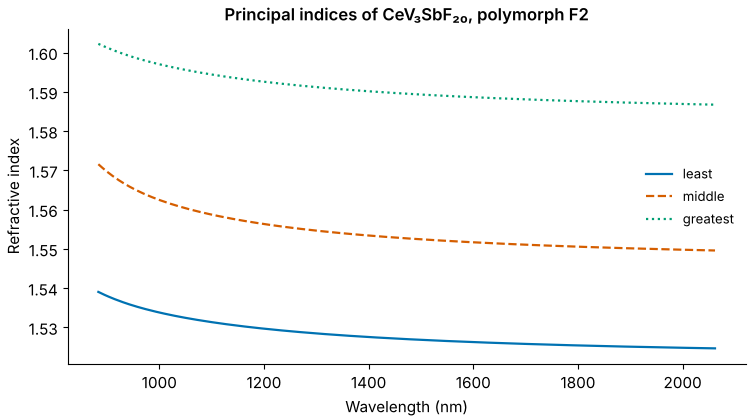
The three principal refractive indices where the crystal doesn't absorb by direct transitions, moved up by 0.16 eV to HSE06's gap. The lattice's part is left out.

Up to 1.13 eV the mean permittivity fits Sellmeier's form n² = 2.2309 + 0.1753 λ²/(λ² − 0.18929), with λ in µm, and misses by 3.6e-05 as a root mean square. From it come the group index, n − λ dn/dλ, and the dispersion of the group velocity, λ³/(2πc²) d²n/dλ². The lattice's part, which turns the dispersion negative in the infrared, is left out.

| Wavelength (nm) | Index | Group index | Dispersion (fs²/mm) |
| --- | --- | --- | --- |
| 1550 | 1.556 | 1.566 | 96 |
| 2500 | 1.553 | 1.557 | 50 |

#### As a solar absorber

A film of thickness d with a mirror behind it absorbs the share 1 − exp(−2αd) of each energy in the standard spectrum AM1.5G (ASTM G173, 1000 W/m²), which gives its short-circuit current J. Its dark current is taken as the emission of a perfect absorber with its gap of 1.5027 eV, without spin–orbit coupling, at 300 K: J₀ = 2πq (kT)³ (x² + 2x + 2) exp(−x)/(h³c²) = 5.45e-20 mA/cm², with q the electron's charge and x the gap over kT. So a weak edge lowers the current, and isn't allowed to raise the open-circuit voltage, V = kT ln(J/J₀ + 1)/q. The efficiency is the greatest power on the diode's curve, J × V × the fill factor, over the sunlight's. All the sunlight above the gap would give 28.9 mA/cm² and 32.1%, which is Shockley and Queisser's limit. Defects, reflection and transport are left out.

| Thickness (nm) | J (mA/cm²) | Share of the light above the gap (%) | V (V) | Fill factor | Efficiency (%) |
| --- | --- | --- | --- | --- | --- |
| 50 | 0.63 | 2 | 1.135 | 0.893 | 0.6 |
| 100 | 1.22 | 4 | 1.152 | 0.894 | 1.3 |
| 200 | 2.32 | 8 | 1.168 | 0.895 | 2.4 |
| 500 | 5.04 | 17 | 1.188 | 0.897 | 5.4 |
| 1000 | 8.24 | 29 | 1.201 | 0.898 | 8.9 |
| 2000 | 12.13 | 42 | 1.211 | 0.898 | 13.2 |
| 5000 | 17.52 | 61 | 1.221 | 0.899 | 19.2 |

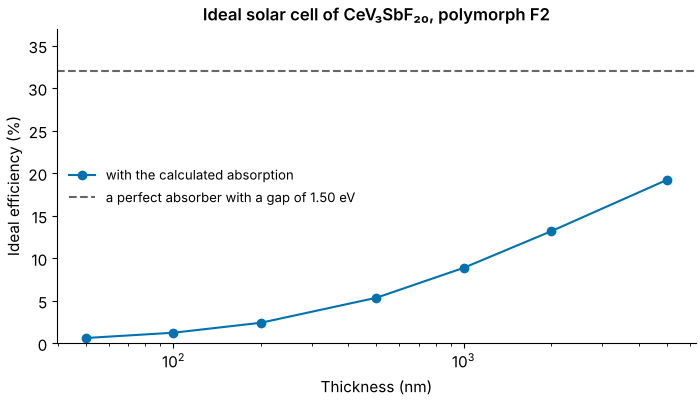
An ideal solar cell's efficiency against the film's thickness, with two passes of the light and a perfect absorber's dark current.

#### Error bars

Each value was found again from the coarser mesh's spectrum, and with the gap raised by its own error bar. Its error bar is the root of the sum of the two changes' squares. That covers the sampling of the Brillouin zone alone. The last column has each value with r²SCAN+rVV10+U's own gap. Neither covers excitons, local fields or the lattice's motion.

|  | Finer mesh | Coarser mesh | Gap raised by its error bar | ± | With no shift |
| --- | --- | --- | --- | --- | --- |
| Mean electronic permittivity after the shift | 2.406 | 2.412 | 2.406 | 0.006 | 2.430 |
| Least principal permittivity | 2.318 | 2.324 | 2.317 | 0.006 | 2.339 |
| Greatest principal permittivity | 2.509 | 2.518 | 2.509 | 0.009 | 2.535 |
| Mean index at 1064 nm | 1.5624 | 1.5643 | 1.5623 | 0.0020 | 1.5728 |
| Birefringence at 1064 nm without local fields | 0.0631 | 0.0637 | 0.0631 | 0.0005 | 0.0642 |
| Energy at which absorption first reaches 1 per µm (eV) | 4.557 | 4.523 | 4.558 | 0.034 | 4.406 |
| Absorption 0.5 eV above the least direct gap (1/µm) | 0.01 | 0.01 | 0.01 | 0.00 | 0.01 |
| Absorption 1 eV above the least direct gap (1/µm) | 0.10 | 0.12 | 0.10 | 0.02 | 0.09 |
| Ideal solar efficiency of a 500 nm film (%) | 5.37 | 5.26 | 5.37 | 0.11 | 5.11 |
| Ideal solar efficiency of a 2 µm film (%) | 13.19 | 12.92 | 13.19 | 0.27 | 13.06 |
| Solar limit of a perfect absorber with the same gap (%) | 32.05 | 32.05 | 32.05 | 0.01 | 33.67 |
| Reflectance at 589 nm (%) | 4.93 | 4.95 | 4.93 | 0.02 | 5.08 |

The error bar of HSE06's gaps is the 0.0007 eV between its two meshes, and covers the mesh alone.

#### Limits

The filling of the f shell comes from one start, and other fillings weren't searched here.

The shift rests on HSE06. Another hybrid can give another gap, which the error bars don't cover.

Local fields differ between the axes, so they can change the birefringence by far more than its error bar here. A self-consistent response to a field includes them, and this spectrum doesn't.

Gaussians at a few k-points give the absorption just above the edge as separate bumps, and what they spill under the least direct gap is cut from ε₂ but kept in ε₁. So the onset and any thin film's efficiency are rough.

Transitions within an open shell (d–d or f–f), which are weak but can set a crystal's colour, aren't described by independent electrons. Nor are the multiplets and the pull of a hole left in such a shell, so an edge that starts on one is rough.

HSE06's gap may not have fully settled, since a run with more cycles gives a slightly different one. The error bars don't cover that.

```

mean index at 1064 nm: 1.608, not 1.562 (3% more)
local fields are still left out, and the other values, tables and pictures keep the first bands
wall time: 6509 s on 16 CPU cores (Intel(R) Xeon(R) Processor)
```

Further known sources of error: the limited number of empty bands; the electrons' incomplete convergence.

## Carrier masses of CeV3SbF20 (F2)

The bands are VASP's, in r²SCAN, with a Hubbard U where the polymorph has one.

The values are those of state F2-1, which stands for the polymorph.

### The bands

The cell, in Å, is the one relaxed in r²SCAN+rVV10, with 50 atoms. Tensors below are in its Cartesian frame, directions in square brackets are the nearest short multiples of its vectors, within 8°, and k-points are fractions of its reciprocal vectors.

```
    6.6148    -0.0259     0.0015
    1.5475     9.7374    -0.0475
    0.0029     1.4023    11.0250
```

The density was found in r²SCAN+U without spin–orbit coupling, in VASP, with plane waves to 500 eV on a 4×3×3 mesh. rVV10, which serves the forces, is left out. The density didn't settle in the first tries, of 100 and 200 steps, which the time below includes. The energy was then minimised directly in 147 steps, and the iterations shown are a restart from those orbitals. U − J is 3.7 eV on V d, as fixed by matching HSE06's gap in this compound; 3.5 eV on Ce f, as fixed by matching HSE06's moment in this compound. The moments were started opposed, as in the lowest of the calculated orders, and the cell ended with 0.0 μB. That state is kept at every temperature.

VASP printed these iterations, with the energy, its change and the residuals:

```
       N       E                     dE             d eps       ncg     rms          rms(c)
DAV:   1    -0.477678981874E+03   -0.47768E+03   -0.12196E-03 28210   0.151E-01    0.230E-02
DAV:   2    -0.477678984940E+03   -0.30661E-05   -0.71132E-05 16090   0.780E-02    0.213E-02
DAV:   3    -0.477678984217E+03    0.72293E-06   -0.22367E-05 14060   0.654E-02    0.137E-02
DAV:   4    -0.477678987061E+03   -0.28436E-05   -0.13158E-05 13170   0.538E-02    0.725E-03
DAV:   5    -0.477678989362E+03   -0.23017E-05   -0.10149E-05 12710   0.450E-02
   1 F= -.47767899E+03 E0= -.47767899E+03  d E =-.113494E-22  mag=    -0.0000
```

Transport needs the bands' slopes within a few kT of each edge, which a uniform mesh smooths over where a valley is narrow. So the levels were found on a 6×4×4 mesh. No band bends sharply enough near an edge to need a finer spacing there. The mesh has 52 distinct k-points. 2 valence and 20 conduction levels come within 1.2 eV of the edges, and BoltzTraP2 fitted each by a Fourier series that reaches 81 Å in real space. The density, the levels and the fit took 15839 s on 60 CPUs (AMD EPYC).

These are the levels in eV that VASP returned at those k-points, beginning with the nearest to either edge. V1 is the highest valence level and C1 the lowest conduction level.

| k | V2 | V1 | C1 | C2 | C3 |
| --- | --- | --- | --- | --- | --- |
| (0.5, 0, 0) | 0.6027 | 0.6027 | 1.9743 | 1.9743 | 2.1770 |
| (0, 0, 0.5) | 0.6138 | 0.6138 | 1.9768 | 1.9768 | 2.1777 |
| (0, 0.25, 0.5) | 0.6138 | 0.6138 | 1.9777 | 1.9777 | 2.1777 |
| (0, 0.5, 0.5) | 0.6138 | 0.6138 | 1.9785 | 1.9785 | 2.1778 |
| (0.333, 0, 0) | 0.6054 | 0.6054 | 1.9744 | 1.9744 | 2.1842 |
| (0, 0, 0.25) | 0.6137 | 0.6137 | 1.9759 | 1.9759 | 2.1783 |
| (0, 0.25, 0.25) | 0.6137 | 0.6137 | 1.9766 | 1.9766 | 2.1784 |
| (0, 0.25, −0.25) | 0.6137 | 0.6137 | 1.9768 | 1.9768 | 2.1784 |
| (0, 0.5, 0.25) | 0.6137 | 0.6137 | 1.9776 | 1.9776 | 2.1785 |
| (0, 0, 0) | 0.6136 | 0.6136 | 1.9749 | 1.9749 | 2.1789 |
| (0, 0.25, 0) | 0.6136 | 0.6136 | 1.9758 | 1.9758 | 2.1791 |
| (0, 0.5, 0) | 0.6136 | 0.6136 | 1.9767 | 1.9767 | 2.1793 |
| (0.167, 0, 0) | 0.6109 | 0.6109 | 1.9748 | 1.9748 | 2.1819 |
| (0.5, 0.25, 0) | 0.6027 | 0.6027 | 1.9753 | 1.9753 | 2.1769 |
| (0.333, −0.25, 0) | 0.6054 | 0.6054 | 1.9754 | 1.9754 | 2.1839 |
| (0.333, 0.25, 0) | 0.6054 | 0.6054 | 1.9755 | 1.9755 | 2.1847 |
| (0.333, 0, −0.25) | 0.6056 | 0.6056 | 1.9756 | 1.9756 | 2.1839 |
| (0.167, 0, −0.25) | 0.6110 | 0.6110 | 1.9757 | 1.9757 | 2.1813 |
| (0.167, 0.25, 0) | 0.6108 | 0.6108 | 1.9757 | 1.9757 | 2.1822 |
| (0.167, −0.25, 0) | 0.6109 | 0.6109 | 1.9757 | 1.9757 | 2.1819 |
| (0.5, 0, 0.25) | 0.6028 | 0.6028 | 1.9758 | 1.9758 | 2.1770 |
| (0.167, 0, 0.25) | 0.6110 | 0.6110 | 1.9761 | 1.9761 | 2.1812 |
| (0.333, 0, 0.25) | 0.6056 | 0.6056 | 1.9761 | 1.9761 | 2.1836 |
| (0.167, −0.25, −0.25) | 0.6110 | 0.6110 | 1.9764 | 1.9764 | 2.1813 |
| (0.333, −0.25, −0.25) | 0.6056 | 0.6056 | 1.9764 | 1.9764 | 2.1836 |
| (0.5, 0.5, 0) | 0.6026 | 0.6026 | 1.9764 | 1.9764 | 2.1768 |
| (0.333, 0.5, 0) | 0.6054 | 0.6054 | 1.9765 | 1.9765 | 2.1843 |
| (0.167, 0.5, 0) | 0.6109 | 0.6109 | 1.9766 | 1.9766 | 2.1823 |
| (0.167, 0.25, −0.25) | 0.6109 | 0.6109 | 1.9767 | 1.9767 | 2.1815 |
| (0.333, 0.25, −0.25) | 0.6055 | 0.6055 | 1.9767 | 1.9767 | 2.1843 |
| (0.5, 0.25, 0.25) | 0.6028 | 0.6028 | 1.9767 | 1.9767 | 2.1770 |
| (0.5, 0.25, −0.25) | 0.6028 | 0.6028 | 1.9769 | 1.9769 | 2.1769 |
| (0.167, 0, 0.5) | 0.6111 | 0.6111 | 1.9770 | 1.9770 | 2.1805 |
| (0.167, 0.25, 0.25) | 0.6110 | 0.6110 | 1.9770 | 1.9770 | 2.1814 |
| (0.333, 0.25, 0.25) | 0.6055 | 0.6055 | 1.9770 | 1.9770 | 2.1840 |
| (0.167, 0.25, 0.5) | 0.6111 | 0.6111 | 1.9779 | 1.9779 | 2.1807 |
| (0.167, 0.5, 0.5) | 0.6111 | 0.6111 | 1.9786 | 1.9786 | 2.1806 |
| (0.167, −0.25, 0.5) | 0.6111 | 0.6111 | 1.9776 | 1.9776 | 2.1805 |
| (0.167, −0.25, 0.25) | 0.6110 | 0.6110 | 1.9771 | 1.9771 | 2.1812 |
| (0.333, 0, 0.5) | 0.6057 | 0.6057 | 1.9771 | 1.9771 | 2.1832 |
| (0.333, −0.25, 0.25) | 0.6056 | 0.6056 | 1.9771 | 1.9771 | 2.1833 |
| (0.167, 0.5, 0.25) | 0.6110 | 0.6110 | 1.9779 | 1.9779 | 2.1814 |
| (0.167, 0.5, −0.25) | 0.6110 | 0.6110 | 1.9774 | 1.9774 | 2.1816 |
| (0.5, 0, 0.5) | 0.6029 | 0.6029 | 1.9772 | 1.9772 | 2.1768 |
| (0.333, 0.5, −0.25) | 0.6055 | 0.6055 | 1.9775 | 1.9775 | 2.1840 |
| (0.5, 0.5, 0.25) | 0.6027 | 0.6027 | 1.9777 | 1.9777 | 2.1768 |
| (0.333, −0.25, 0.5) | 0.6057 | 0.6057 | 1.9779 | 1.9779 | 2.1829 |
| (0.333, 0.5, 0.25) | 0.6055 | 0.6055 | 1.9780 | 1.9780 | 2.1837 |
| (0.333, 0.25, 0.5) | 0.6056 | 0.6056 | 1.9781 | 1.9781 | 2.1835 |
| (0.5, 0.25, 0.5) | 0.6029 | 0.6029 | 1.9782 | 1.9782 | 2.1769 |
| (0.333, 0.5, 0.5) | 0.6056 | 0.6056 | 1.9790 | 1.9790 | 2.1833 |
| (0.5, 0.5, 0.5) | 0.6029 | 0.6029 | 1.9791 | 1.9791 | 2.1769 |

BoltzTraP2 returned 0.6138 eV for the valence band's top and 1.9743 eV for the conduction band's bottom. Their difference is a gap of 1.361 eV, against 0.185 eV in the run that relaxed the cell, which had rVV10 and other settings, and no Hubbard term. The gap is left as it is, with no hybrid's correction.

A series can swing between its points, so 36 further k-points beside the edges were calculated and kept out of the fit:

| k | V1 calculated | V1 fitted | C1 calculated | C1 fitted |
| --- | --- | --- | --- | --- |
| (0.012, −0.007, 0.011) | 0.6136 | 0.6136 | 1.9749 | 1.9749 |
| (0.009, 0.039, −0.028) | 0.6136 | 0.6136 | 1.9750 | 1.9749 |
| (−0.032, 0.024, 0.071) | 0.6135 | 0.6135 | 1.9750 | 1.9750 |
| (−0.059, 0.102, −0.057) | 0.6132 | 0.6133 | 1.9752 | 1.9752 |
| (0.012, −0.007, 0.261) | 0.6137 | 0.6137 | 1.9760 | 1.9760 |
| (0.009, 0.039, 0.222) | 0.6137 | 0.6137 | 1.9757 | 1.9757 |
| (−0.032, 0.024, 0.321) | 0.6136 | 0.6136 | 1.9763 | 1.9763 |
| (−0.059, 0.102, 0.193) | 0.6133 | 0.6133 | 1.9756 | 1.9756 |
| (0.012, −0.007, −0.489) | 0.6138 | 0.6138 | 1.9768 | 1.9768 |
| (0.009, 0.039, 0.472) | 0.6138 | 0.6138 | 1.9769 | 1.9768 |
| (−0.032, 0.024, −0.429) | 0.6137 | 0.6137 | 1.9768 | 1.9768 |
| (−0.059, 0.102, 0.443) | 0.6134 | 0.6134 | 1.9769 | 1.9769 |
| (0.012, 0.243, 0.011) | 0.6135 | 0.6136 | 1.9758 | 1.9758 |
| (0.009, 0.289, −0.028) | 0.6136 | 0.6136 | 1.9760 | 1.9760 |
| (−0.032, 0.274, 0.071) | 0.6135 | 0.6135 | 1.9759 | 1.9760 |
| (−0.059, 0.352, −0.057) | 0.6132 | 0.6133 | 1.9764 | 1.9765 |
| (0.012, 0.243, 0.261) | 0.6137 | 0.6137 | 1.9767 | 1.9767 |
| (0.009, 0.289, 0.222) | 0.6137 | 0.6137 | 1.9767 | 1.9767 |
| (−0.032, 0.274, 0.321) | 0.6136 | 0.6136 | 1.9772 | 1.9771 |
| (−0.059, 0.352, 0.193) | 0.6133 | 0.6133 | 1.9767 | 1.9768 |
| (0.178, −0.007, 0.011) | 0.6105 | 0.6105 | 1.9748 | 1.9748 |
| (0.175, 0.039, −0.028) | 0.6106 | 0.6106 | 1.9748 | 1.9748 |
| (0.135, 0.024, 0.071) | 0.6118 | 0.6118 | 1.9750 | 1.9750 |
| (0.108, 0.102, −0.057) | 0.6124 | 0.6124 | 1.9751 | 1.9751 |
| (0.178, −0.007, −0.239) | 0.6106 | 0.6106 | 1.9756 | 1.9756 |
| (0.175, 0.039, −0.278) | 0.6107 | 0.6107 | 1.9759 | 1.9760 |
| (0.135, 0.024, −0.179) | 0.6118 | 0.6118 | 1.9753 | 1.9753 |
| (0.108, 0.102, −0.307) | 0.6125 | 0.6125 | 1.9764 | 1.9764 |
| (0.345, −0.007, 0.011) | 0.6051 | 0.6051 | 1.9745 | 1.9744 |
| (0.342, 0.039, −0.028) | 0.6052 | 0.6052 | 1.9745 | 1.9744 |
| (0.301, 0.024, 0.071) | 0.6064 | 0.6064 | 1.9748 | 1.9747 |
| (0.274, 0.102, −0.057) | 0.6073 | 0.6073 | 1.9748 | 1.9748 |
| (−0.488, −0.007, 0.011) | 0.6027 | 0.6027 | 1.9743 | 1.9743 |
| (−0.491, 0.039, −0.028) | 0.6027 | 0.6027 | 1.9744 | 1.9744 |
| (0.468, 0.024, 0.071) | 0.6028 | 0.6028 | 1.9745 | 1.9745 |
| (0.441, 0.102, −0.057) | 0.6031 | 0.6031 | 1.9746 | 1.9746 |

Over all the bands, weighted by how near each level is to its edge, the root mean square miss is 0.1 meV. The series doesn't overshoot the calculated edges.

### Valleys and band edges

A valley is a minimum of a band's distance from the gap. Minima with a barrier of under 15 meV between them count as one valley, which is placed at a point of symmetry if it holds one, and its depth is that of its lowest point. These lie within 0.3 eV of their edge. Copies are those that symmetry makes, less any that are joined in that way, and more copies or bands hold more carriers at the same energy. Each band here holds one electron to a cell, since the two spins are counted apart.

| Carriers | k | Depth (eV) | Copies | Bands |
| --- | --- | --- | --- | --- |
| holes | (0, 0.5, 0.5) | 0.000 | 1 | 2 |
| electrons | (0.5, 0, 0) | 0.000 | 1 | 2 |
| electrons | (0.5, 0.5, 0) | 0.203 | 1 | 2 |
| electrons | (0.5, 0, 0.5) | 0.221 | 1 | 2 |
| electrons | (0.5, 0, 0.5) | 0.284 | 1 | 2 |

The highest valence band is 0.01 eV wide among the calculated points, and the lowest conduction band 0.00 eV.

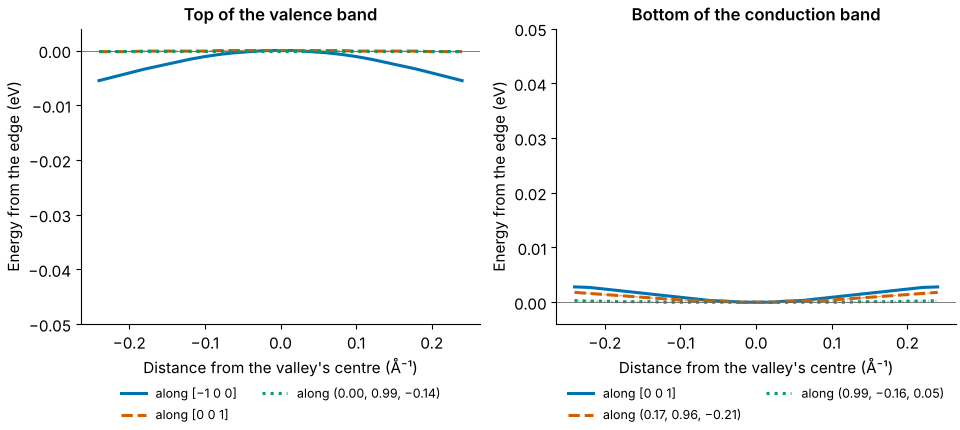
The interpolated bands of CeV3SbF20 (F2) near each edge, in r²SCAN+U, along the three principal axes of that side's conductivity. Thick lines are the band at the edge, and thin ones any of the next three that come into view. The two panels have their own scales.

The band at the holes' edge, in eV from that edge, through k = (0, 0.5, 0.5):

| Distance (Å⁻¹) | Along [−1 0 0] | Along [0 0 1] | Along (0.00, 0.99, −0.14) |
| --- | --- | --- | --- |
| −0.24 | −0.0055 | −0.0002 | 0.0000 |
| −0.22 | −0.0048 | −0.0002 | 0.0000 |
| −0.20 | −0.0041 | −0.0002 | 0.0000 |
| −0.18 | −0.0034 | −0.0001 | 0.0000 |
| −0.16 | −0.0028 | −0.0001 | 0.0000 |
| −0.14 | −0.0022 | −0.0001 | 0.0000 |
| −0.12 | −0.0016 | −0.0001 | 0.0000 |
| −0.10 | −0.0011 | −0.0001 | 0.0000 |
| −0.08 | −0.0007 | 0.0000 | 0.0000 |
| −0.06 | −0.0004 | 0.0000 | 0.0000 |
| −0.04 | −0.0002 | 0.0000 | 0.0000 |
| −0.02 | 0.0000 | 0.0000 | 0.0000 |
| 0.00 | 0.0000 | 0.0000 | 0.0000 |
| 0.02 | 0.0000 | 0.0000 | 0.0000 |
| 0.04 | −0.0002 | 0.0000 | 0.0000 |
| 0.06 | −0.0004 | 0.0000 | 0.0000 |
| 0.08 | −0.0007 | 0.0000 | 0.0000 |
| 0.10 | −0.0011 | −0.0001 | 0.0000 |
| 0.12 | −0.0016 | −0.0001 | 0.0000 |
| 0.14 | −0.0022 | −0.0001 | 0.0000 |
| 0.16 | −0.0028 | −0.0001 | 0.0000 |
| 0.18 | −0.0034 | −0.0001 | 0.0000 |
| 0.20 | −0.0041 | −0.0002 | 0.0000 |
| 0.22 | −0.0048 | −0.0002 | 0.0000 |
| 0.24 | −0.0055 | −0.0002 | 0.0000 |

Its rise is its mean move away from the gap at ±0.04 Å⁻¹, and a parabola has m/mₑ = 3.81 eV Å² × k² over that rise. These masses are the fitted series' at this one point, and the next section's average over all the warm carriers.

| Along | Rise (meV) | Mass (mₑ) |
| --- | --- | --- |
| [−1 0 0] | 0.20 | flat |
| [0 0 1] | 0.00 | flat |
| (0.00, 0.99, −0.14) | 0.00 | flat |

The band at the electrons' edge, in eV from that edge, through k = (0.5, 0, 0):

| Distance (Å⁻¹) | Along [0 0 1] | Along (0.17, 0.96, −0.21) | Along (0.99, −0.16, 0.05) |
| --- | --- | --- | --- |
| −0.24 | 0.0028 | 0.0018 | 0.0003 |
| −0.22 | 0.0027 | 0.0016 | 0.0002 |
| −0.20 | 0.0024 | 0.0014 | 0.0002 |
| −0.18 | 0.0021 | 0.0012 | 0.0001 |
| −0.16 | 0.0018 | 0.0010 | 0.0001 |
| −0.14 | 0.0015 | 0.0008 | 0.0001 |
| −0.12 | 0.0012 | 0.0006 | 0.0000 |
| −0.10 | 0.0009 | 0.0004 | 0.0000 |
| −0.08 | 0.0006 | 0.0003 | 0.0000 |
| −0.06 | 0.0003 | 0.0002 | 0.0000 |
| −0.04 | 0.0002 | 0.0001 | 0.0000 |
| −0.02 | 0.0000 | 0.0000 | 0.0000 |
| 0.00 | 0.0000 | 0.0000 | 0.0000 |
| 0.02 | 0.0000 | 0.0000 | 0.0000 |
| 0.04 | 0.0002 | 0.0001 | 0.0000 |
| 0.06 | 0.0003 | 0.0002 | 0.0000 |
| 0.08 | 0.0006 | 0.0003 | 0.0000 |
| 0.10 | 0.0009 | 0.0004 | 0.0000 |
| 0.12 | 0.0012 | 0.0006 | 0.0000 |
| 0.14 | 0.0015 | 0.0008 | 0.0001 |
| 0.16 | 0.0018 | 0.0010 | 0.0001 |
| 0.18 | 0.0021 | 0.0012 | 0.0001 |
| 0.20 | 0.0024 | 0.0014 | 0.0002 |
| 0.22 | 0.0027 | 0.0016 | 0.0002 |
| 0.24 | 0.0028 | 0.0018 | 0.0003 |

Its rises and masses are found in the same way.

| Along | Rise (meV) | Mass (mₑ) |
| --- | --- | --- |
| [0 0 1] | 0.20 | flat |
| (0.17, 0.96, −0.21) | 0.10 | flat |
| (0.99, −0.16, 0.05) | 0.00 | flat |

### Effective masses

The mass that counts for conduction averages over every valley and band that the carriers occupy. With one time τ between collisions, σ = ne²τ/m, so the calculated σ/τ and n give the tensor 1/m without any knowledge of τ.

For holes at 300 K, BoltzTraP2 returned these densities and conductivities, with σ/τ in 10¹⁶ S/(m s):

| Fermi level into the band (eV) | Holes per cm³ | xx | xy | xz | yy | yz | zz |
| --- | --- | --- | --- | --- | --- | --- | --- |
| −0.310 | 1.42×10¹⁶ | 0.0001 | 0.0000 | 0.0000 | 0.0000 | 0.0000 | 0.0000 |
| −0.290 | 3.08×10¹⁶ | 0.0003 | 0.0000 | 0.0000 | 0.0000 | 0.0000 | 0.0000 |
| −0.270 | 6.68×10¹⁶ | 0.0006 | 0.0000 | 0.0000 | 0.0000 | 0.0000 | 0.0000 |
| −0.250 | 1.45×10¹⁷ | 0.0013 | 0.0000 | 0.0000 | 0.0000 | 0.0000 | 0.0000 |
| −0.230 | 3.14×10¹⁷ | 0.0029 | 0.0000 | 0.0000 | 0.0000 | 0.0000 | 0.0000 |
| −0.210 | 6.81×10¹⁷ | 0.0063 | 0.0000 | 0.0000 | 0.0000 | 0.0000 | 0.0000 |
| −0.190 | 1.48×10¹⁸ | 0.0136 | −0.0001 | 0.0000 | 0.0000 | 0.0000 | 0.0000 |
| −0.170 | 3.20×10¹⁸ | 0.0295 | −0.0001 | 0.0000 | 0.0000 | 0.0000 | 0.0000 |
| −0.150 | 6.92×10¹⁸ | 0.0639 | −0.0003 | 0.0000 | 0.0000 | 0.0000 | 0.0001 |
| −0.130 | 1.49×10¹⁹ | 0.1376 | −0.0005 | 0.0000 | 0.0000 | 0.0000 | 0.0002 |
| −0.110 | 3.22×10¹⁹ | 0.2946 | −0.0012 | 0.0001 | 0.0001 | 0.0000 | 0.0004 |
| −0.090 | 6.89×10¹⁹ | 0.6218 | −0.0024 | 0.0001 | 0.0001 | 0.0001 | 0.0008 |

Between those rows, the 1.0×10¹⁷ holes per cm³ of a net doping of 10¹⁷ have this σ/τ, in the same unit:

```
    0.000925    -0.000004     0.000000
   -0.000004     0.000000     0.000000
    0.000000     0.000000     0.000001
```

Dividing by ne²/mₑ = 0.2818, also in that unit, gives 1/m in 1/mₑ:

```
    0.00328    -0.00001     0.00000
   -0.00001     0.00000     0.00000
    0.00000     0.00000     0.00000
```

Its principal masses are over 30 along [1 0 0], over 30 along [0 0 1] and over 30 along (0.00, 0.99, −0.14). The conductivity mass of grains side by side is their harmonic mean, 912 mₑ, which says only that the band is flat and its carriers are localised. The Fermi level lies 0.260 eV from the edge, inside the gap, where one parabolic band of free electrons would hold 1.09×10¹⁵ per cm³. The density-of-states mass is therefore (1.00×10¹⁷/1.09×10¹⁵)^(2/3) = 20.3 mₑ.

With four different tenths of the k-points left out of the fit, though never the two at the edges, the conductivity mass is 913.1, 911.3, 912.9 and 912.5. Its largest change, 0.90 mₑ, is taken as the error from the sampling.

For electrons at 300 K, BoltzTraP2 returned these densities and conductivities, with σ/τ in 10¹⁶ S/(m s):

| Fermi level into the band (eV) | Electrons per cm³ | xx | xy | xz | yy | yz | zz |
| --- | --- | --- | --- | --- | --- | --- | --- |
| −0.321 | 1.06×10¹⁶ | 0.0000 | 0.0000 | 0.0000 | 0.0000 | 0.0000 | 0.0000 |
| −0.301 | 2.29×10¹⁶ | 0.0000 | 0.0000 | 0.0000 | 0.0000 | 0.0000 | 0.0000 |
| −0.281 | 4.97×10¹⁶ | 0.0000 | 0.0000 | 0.0000 | 0.0000 | 0.0000 | 0.0001 |
| −0.261 | 1.08×10¹⁷ | 0.0000 | 0.0000 | 0.0000 | 0.0001 | 0.0000 | 0.0001 |
| −0.241 | 2.33×10¹⁷ | 0.0000 | 0.0000 | 0.0000 | 0.0001 | 0.0000 | 0.0003 |
| −0.221 | 5.06×10¹⁷ | 0.0000 | 0.0000 | 0.0000 | 0.0003 | 0.0001 | 0.0006 |
| −0.201 | 1.10×10¹⁸ | 0.0001 | 0.0001 | 0.0000 | 0.0007 | 0.0002 | 0.0014 |
| −0.181 | 2.38×10¹⁸ | 0.0001 | 0.0002 | −0.0001 | 0.0014 | 0.0004 | 0.0030 |
| −0.161 | 5.14×10¹⁸ | 0.0003 | 0.0004 | −0.0002 | 0.0031 | 0.0008 | 0.0064 |
| −0.141 | 1.11×10¹⁹ | 0.0007 | 0.0009 | −0.0004 | 0.0066 | 0.0017 | 0.0138 |
| −0.121 | 2.40×10¹⁹ | 0.0015 | 0.0020 | −0.0009 | 0.0142 | 0.0036 | 0.0297 |
| −0.101 | 5.15×10¹⁹ | 0.0031 | 0.0043 | −0.0018 | 0.0303 | 0.0076 | 0.0631 |

Between those rows, the 1.0×10¹⁷ electrons per cm³ of a net doping of 10¹⁷ have this σ/τ, in the same unit:

```
    0.000006     0.000008    -0.000004
    0.000008     0.000060     0.000015
   -0.000004     0.000015     0.000125
```

Dividing by ne²/mₑ = 0.2818, also in that unit, gives 1/m in 1/mₑ:

```
    0.00002     0.00003    -0.00001
    0.00003     0.00021     0.00005
   -0.00001     0.00005     0.00044
```

Its principal masses are over 30 along [0 0 1], over 30 along (0.17, 0.96, −0.21) and over 30 along (0.99, −0.16, 0.05). The conductivity mass of grains side by side is their harmonic mean, 4430 mₑ, which says only that the band is flat and its carriers are localised. The Fermi level lies 0.262 eV from the edge, inside the gap, where one parabolic band of free electrons would hold 9.80×10¹⁴ per cm³. The density-of-states mass is therefore (1.00×10¹⁷/9.80×10¹⁴)^(2/3) = 21.8 mₑ.

With four different tenths of the k-points left out of the fit, though never the two at the edges, the conductivity mass is 4492, 4427, 4440 and 4461. Its largest change, 60 mₑ, is taken as the error from the sampling. BoltzTraP2's four fits and sums, for both carriers, took 12 s on 4 CPUs (Intel Xeon @ 2.80GHz).

Hotter carriers reach further from the edge, where a band is no longer a parabola and other valleys begin:

| Carriers | T (K) | Lightest | Middle | Heaviest | Conductivity mass | Density-of-states mass |
| --- | --- | --- | --- | --- | --- | --- |
| holes | 300 | over 30 | over 30 | over 30 | over 30 | 20.3 |
| holes | 600 | over 30 | over 30 | over 30 | over 30 | 10.8 |
| holes | 900 | over 30 | over 30 | over 30 | over 30 | 7.39 |
| electrons | 300 | over 30 | over 30 | over 30 | over 30 | 21.8 |
| electrons | 600 | over 30 | over 30 | over 30 | over 30 | 11.5 |
| electrons | 900 | over 30 | over 30 | over 30 | over 30 | 8.31 |

### The undoped crystal

A band holds carriers as N = 2(m kT/2πħ²)^(3/2) levels at its edge would, with m the density-of-states mass above. Heat then excites nᵢ = √(N_c N_v) exp(−E_g/2kT) of each kind. The gap is 1.361 eV, as these bands have it, and is kept at its value for atoms at rest.

| T (K) | N_c (per cm³) | N_v (per cm³) | E_g/2kT | nᵢ (per cm³) | Fermi level above the valence top (eV) |
| --- | --- | --- | --- | --- | --- |
| 300 | 2.56×10²¹ | 2.30×10²¹ | 26.31 | 9.06×10⁹ | 0.679 |
| 600 | 2.77×10²¹ | 2.53×10²¹ | 13.16 | 5.12×10¹⁵ | 0.678 |
| 900 | 3.12×10²¹ | 2.62×10²¹ | 8.77 | 4.44×10¹⁷ | 0.673 |

### Limits

A mass's error bar is its largest change when a tenth of the k-points is left out of the fit. That covers the sampling alone, and not the functional or the model. Spin–orbit coupling is left out of F2-1, though heavy elements make up much of a band edge in the run that relaxed the cell, so that side's mass is uncertain. Spin–orbit coupling is left out, though it's strong in the open f shell of Ce. So the moments are of spin alone, and wherever f states carry the current these values may be off by far more than their error bars. Any open shell's filling is the one in which the run settled, and wasn't compared with others. No Boltzmann mobility is given. Moments that heat has disordered would scatter the carriers and change their bands, which this calculation leaves out. Whether the crystal can be doped is a question for its defects.

## Thermoelectric transport in CeV3SbF20 (F2)

The bands are VASP's, in r²SCAN, with a Hubbard U where the polymorph has one.

The values are those of state F2-1, which stands for the polymorph. The bands, and any rates of scattering, are those of the calculation of the carriers.

### From the bands alone

The Seebeck coefficient S is the mean entropy that a carrier takes with it, over its charge. It depends on how the time between collisions changes with energy, and not on its size, so with few carriers, all of one kind, the bands nearly settle it. Rigid bands are filled to each doping. Two simple models show how much it hangs on the scattering: one time for all carriers, and a rate in proportion to the density of states, as sound waves give. σ/τ is the conductivity for each second of that one time. A mean S is tr(σS)/tr σ, in which each direction counts by its conductivity, so off-diagonal terms can put it outside the three entries shown. The second model's rate can turn the sign of S, which is that model's doing and no prediction. Where heat excites about as many carriers as the doping gives, electrons and holes cancel in S, which then hangs on the gap and on the ratio of their times.

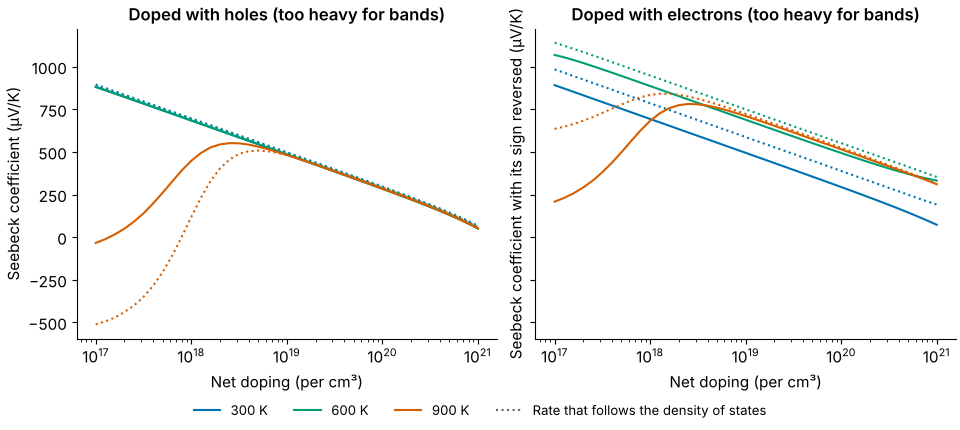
The Seebeck coefficient of CeV3SbF20 (F2) from its bands alone, for grains side by side. Solid lines give every carrier the same time between collisions, and dotted ones a rate of scattering in proportion to the density of states. Where the carriers are too heavy for bands, the values are only formal.

With holes, which are too heavy for band transport, so that these are formal values, BoltzTraP2's sums give the following, with S in μV/K:

| T (K) | Net doping per cm³ | Fermi level into the band (eV) | S xx | S yy | S zz | Mean S | Mean S in the second model | σ/τ (S/(m s)) |
| --- | --- | --- | --- | --- | --- | --- | --- | --- |
| 300 | 10¹⁷ | −0.260 | +883 | +888 | +883 | +883 | +895 | 3.09×10¹² |
| 300 | 3×10¹⁷ | −0.231 | +788 | +793 | +789 | +788 | +801 | 9.27×10¹² |
| 300 | 10¹⁸ | −0.200 | +684 | +690 | +685 | +684 | +697 | 3.09×10¹³ |
| 300 | 3×10¹⁸ | −0.172 | +590 | +595 | +590 | +590 | +602 | 9.26×10¹³ |
| 300 | 10¹⁹ | −0.140 | +486 | +491 | +486 | +486 | +498 | 3.08×10¹⁴ |
| 300 | 3×10¹⁹ | −0.112 | +390 | +396 | +391 | +390 | +403 | 9.17×10¹⁴ |
| 300 | 10²⁰ | −0.080 | +285 | +290 | +285 | +285 | +297 | 2.98×10¹⁵ |
| 300 | 3×10²⁰ | −0.050 | +183 | +188 | +184 | +183 | +196 | 8.29×10¹⁵ |
| 300 | 10²¹ | −0.010 | +51 | +57 | +52 | +51 | +67 | 2.00×10¹⁶ |
| 600 | 10¹⁷ | −0.524 | +880 | −252 | +395 | +880 | +883 | 1.56×10¹² |
| 600 | 3×10¹⁷ | −0.467 | +788 | +564 | +722 | +788 | +795 | 4.66×10¹² |
| 600 | 10¹⁸ | −0.405 | +684 | +664 | +679 | +684 | +692 | 1.55×10¹³ |
| 600 | 3×10¹⁸ | −0.348 | +590 | +590 | +589 | +590 | +598 | 4.65×10¹³ |
| 600 | 10¹⁹ | −0.286 | +486 | +488 | +486 | +486 | +494 | 1.55×10¹⁴ |
| 600 | 3×10¹⁹ | −0.229 | +390 | +393 | +391 | +390 | +398 | 4.61×10¹⁴ |
| 600 | 10²⁰ | −0.165 | +284 | +287 | +285 | +284 | +293 | 1.50×10¹⁵ |
| 600 | 3×10²⁰ | −0.104 | +183 | +186 | +184 | +183 | +192 | 4.16×10¹⁵ |
| 600 | 10²¹ | −0.025 | +51 | +54 | +52 | +51 | +61 | 9.99×10¹⁵ |
| 900 | 10¹⁷ | −0.665 | +29 | −771 | −766 | −34 | −512 | 9.34×10¹² |
| 900 | 3×10¹⁷ | −0.648 | +187 | −787 | −775 | +128 | −363 | 9.77×10¹² |
| 900 | 10¹⁸ | −0.598 | +477 | −820 | −756 | +448 | +118 | 1.39×10¹³ |
| 900 | 3×10¹⁸ | −0.524 | +556 | −745 | −434 | +551 | +482 | 3.24×10¹³ |
| 900 | 10¹⁹ | −0.431 | +482 | −119 | +244 | +482 | +481 | 1.04×10¹⁴ |
| 900 | 3×10¹⁹ | −0.346 | +390 | +287 | +359 | +390 | +396 | 3.07×10¹⁴ |
| 900 | 10²⁰ | −0.251 | +284 | +276 | +282 | +284 | +291 | 9.99×10¹⁴ |
| 900 | 3×10²⁰ | −0.159 | +183 | +184 | +183 | +183 | +190 | 2.78×10¹⁵ |
| 900 | 10²¹ | −0.041 | +51 | +53 | +52 | +51 | +59 | 6.68×10¹⁵ |

With four different tenths of the k-points left out of the fit, the mean S at 300 K and 10¹⁹ holes per cm³ is +485.7, +485.6, +485.7 and +485.7.

With electrons, which are too heavy for band transport, so that these are formal values, BoltzTraP2's sums give the following, with S in μV/K:

| T (K) | Net doping per cm³ | Fermi level into the band (eV) | S xx | S yy | S zz | Mean S | Mean S in the second model | σ/τ (S/(m s)) |
| --- | --- | --- | --- | --- | --- | --- | --- | --- |
| 300 | 10¹⁷ | −0.262 | −1254 | −883 | −883 | −892 | −984 | 6.36×10¹¹ |
| 300 | 3×10¹⁷ | −0.234 | −1159 | −788 | −788 | −797 | −889 | 1.91×10¹² |
| 300 | 10¹⁸ | −0.203 | −1056 | −684 | −684 | −693 | −786 | 6.36×10¹² |
| 300 | 3×10¹⁸ | −0.174 | −961 | −590 | −590 | −599 | −691 | 1.91×10¹³ |
| 300 | 10¹⁹ | −0.143 | −858 | −486 | −486 | −495 | −587 | 6.34×10¹³ |
| 300 | 3×10¹⁹ | −0.115 | −766 | −390 | −390 | −399 | −492 | 1.89×10¹⁴ |
| 300 | 10²⁰ | −0.083 | −669 | −284 | −284 | −294 | −389 | 6.13×10¹⁴ |
| 300 | 3×10²⁰ | −0.052 | −597 | −183 | −183 | −194 | −293 | 1.71×10¹⁵ |
| 300 | 10²¹ | −0.013 | −582 | −51 | −51 | −73 | −191 | 4.14×10¹⁵ |
| 600 | 10¹⁷ | −0.529 | −1236 | −886 | −889 | −1069 | −1140 | 6.29×10¹¹ |
| 600 | 3×10¹⁷ | −0.472 | −1171 | −792 | −794 | −989 | −1051 | 1.87×10¹² |
| 600 | 10¹⁸ | −0.410 | −1071 | −688 | −691 | −887 | −948 | 6.23×10¹² |
| 600 | 3×10¹⁸ | −0.353 | −977 | −593 | −596 | −792 | −853 | 1.87×10¹³ |
| 600 | 10¹⁹ | −0.291 | −873 | −489 | −492 | −689 | −750 | 6.23×10¹³ |
| 600 | 3×10¹⁹ | −0.234 | −778 | −394 | −397 | −595 | −655 | 1.87×10¹⁴ |
| 600 | 10²⁰ | −0.170 | −672 | −288 | −291 | −494 | −552 | 6.23×10¹⁴ |
| 600 | 3×10²⁰ | −0.110 | −572 | −188 | −191 | −407 | −457 | 1.88×10¹⁵ |
| 600 | 10²¹ | −0.032 | −444 | −60 | −66 | −332 | −353 | 6.68×10¹⁵ |
| 900 | 10¹⁷ | −0.678 | −148 | −754 | −754 | −208 | −635 | 9.35×10¹² |
| 900 | 3×10¹⁷ | −0.661 | −320 | −737 | −740 | −369 | −723 | 9.82×10¹² |
| 900 | 10¹⁸ | −0.612 | −681 | −684 | −691 | −682 | −834 | 1.41×10¹³ |
| 900 | 3×10¹⁸ | −0.537 | −816 | −602 | −610 | −780 | −815 | 3.29×10¹³ |
| 900 | 10¹⁹ | −0.445 | −754 | −500 | −508 | −710 | −723 | 1.06×10¹⁴ |
| 900 | 3×10¹⁹ | −0.360 | −662 | −405 | −413 | −619 | −629 | 3.17×10¹⁴ |
| 900 | 10²⁰ | −0.265 | −557 | −299 | −308 | −515 | −525 | 1.07×10¹⁵ |
| 900 | 3×10²⁰ | −0.175 | −458 | −200 | −210 | −420 | −427 | 3.30×10¹⁵ |
| 900 | 10²¹ | −0.065 | −336 | −79 | −95 | −311 | −312 | 1.25×10¹⁶ |

With four different tenths of the k-points left out of the fit, the mean S at 300 K and 10¹⁹ electrons per cm³ is −494.7, −494.5, −494.6 and −494.6.

### Limits

The error bar on a Seebeck coefficient from the bands alone is its largest change when a tenth of the k-points is left out of the fit. That covers the sampling alone, and not the functional or the model. Spin–orbit coupling is left out of F2-1, though heavy elements make up much of a band edge in the run that relaxed the cell, so that side's mass is uncertain. U − J is 3.7 eV on V d, as fixed by matching HSE06's gap in this compound; 3.5 eV on Ce f, as fixed by matching HSE06's moment in this compound. The moments were started opposed, as in the lowest of the calculated orders, and the cell ended with 0.0 μB. That state is kept at every temperature. Spin–orbit coupling is left out, though it's strong in the open f shell of Ce. So the moments are of spin alone, and wherever f states carry the current these values may be off by far more than their error bars. Any open shell's filling is the one in which the run settled, and wasn't compared with others. No power factor is given. Moments that heat has disordered would scatter the carriers and change their bands, which this calculation leaves out. The holes are so heavy that they may hop, and the Seebeck coefficient of a band then doesn't apply. The electrons are so heavy that they may hop, and the Seebeck coefficient of a band then doesn't apply. The bands are taken as rigid, and as they are at 0 K. Whether the crystal can be doped so far, or survives these temperatures, isn't decided here.
